# Simulated properties of CaAlSClO, polymorph S5

The nominal charges in CaAlSClO are Ca +2, Al +3, S -2, Cl -1 and O -2. A structure search gave the polymorphs and their orderings their names. “The learned potential” is the interatomic potential of that search. Our DFT code, like VASP, is a plane-wave DFT code. These logs supplement a report on the compound, whose other calculations supply the inputs that aren't derived here.

S5, an ordered state, as relaxed in r²SCAN+rVV10 with no U, in fractional coordinates:
P1; a 7.403, b 11.361, c 16.098, α 70.1, β 86.1, γ 77.5
Ca 0.736 0.841 0.724
Ca 0.990 0.766 0.257
Ca 0.938 0.445 0.513
Ca 0.822 0.113 0.487
Ca 0.210 0.931 0.693
Ca 0.794 0.132 0.234
Ca 0.607 0.181 0.725
Ca 0.369 0.001 0.289
Ca 0.433 0.536 0.714
Ca 0.101 0.405 0.257
Ca 0.967 0.482 0.778
Ca 0.519 0.590 0.322
Al 0.995 0.846 0.940
Al 0.051 0.028 0.040
Al 0.059 0.578 0.940
Al 0.006 0.300 0.035
Al 0.337 0.179 0.939
Al 0.383 0.349 0.054
Al 0.386 0.900 0.943
Al 0.335 0.629 0.049
Al 0.673 0.508 0.952
Al 0.723 0.683 0.057
Al 0.708 0.243 0.939
Al 0.671 0.961 0.048
S 0.798 0.628 0.194
S 0.920 0.971 0.807
S 0.659 0.951 0.184
S 0.127 0.664 0.801
S 0.115 0.995 0.176
S 0.293 0.302 0.803
S 0.891 0.354 0.145
S 0.445 0.965 0.804
S 0.421 0.269 0.196
S 0.622 0.624 0.815
S 0.282 0.624 0.184
S 0.760 0.314 0.800
Cl 0.267 0.766 0.371
Cl 0.775 0.368 0.389
Cl 0.641 0.019 0.390
Cl 0.008 0.184 0.599
Cl 0.772 0.675 0.401
Cl 0.980 0.879 0.588
Cl 0.592 0.428 0.589
Cl 0.091 0.547 0.613
Cl 0.078 0.128 0.356
Cl 0.537 0.093 0.596
Cl 0.236 0.438 0.402
Cl 0.476 0.788 0.617
O 0.247 0.267 0.012
O 0.238 0.787 0.973
O 0.916 0.696 0.981
O 0.919 0.189 0.001
O 0.578 0.600 0.022
O 0.576 0.119 0.973
O 0.253 0.032 0.974
O 0.254 0.514 0.015
O 0.912 0.933 0.016
O 0.927 0.457 0.950
O 0.586 0.362 0.985
O 0.584 0.846 0.016
Ca has 6 or 7 S/Cl/O at 2.62–3.20 Å; Al has 4 S/O at 1.78–2.18 Å.
By those neighbours, the Ca polyhedra share corners, edges and faces with one another and form sheets; the Al polyhedra share corners with one another and form sheets. All the bonds between cations and anions together form a three-dimensional network.

A calculation below may use another cell or other axes, or relax the structure again.

## Charges and bonding of CaAlSClO in polymorph S5

It is one ordered structure, in space group P1.

Bader's analysis divides space at the surfaces across which the electron density has no gradient, so that each nucleus has a basin. The basins were found in the density of all electrons, rebuilt from the projector-augmented waves, with the weights of Yu and Trinkle in critic2. The smooth valence density was then added up in them, since a grid can't resolve the cusps at the nuclei.

The cell has 60 atoms, and these vectors in Å, which fix the axes x, y and z and all fractional coordinates: a₁ = (7.4032, -0.0032, -0.0024); a₂ = (2.4588, 11.0914, -0.0004); a₃ = (1.0972, 5.3606, 15.1394). The density is that of r²SCAN+rVV10 in VASP at 600 eV, on a 3×2×1 mesh of k-points, and is tabulated on a grid of 128×192×270 points.

```
       N       E                     dE             d eps       ncg     rms          rms(c)
DAV:   1    -0.607659635206E+03   -0.60766E+03   -0.13398E+01  2820   0.117E+01    0.686E+00
DAV:   2    -0.607665731458E+03   -0.60963E-02   -0.96728E-01  3315   0.437E+00    0.508E+00
DAV:   3    -0.607631889309E+03    0.33842E-01   -0.16965E-01  3360   0.160E+00    0.343E+00
DAV:   4    -0.607632537671E+03   -0.64836E-03   -0.37454E-02  3450   0.752E-01    0.588E-01
DAV:   5    -0.607632171416E+03    0.36626E-03   -0.53581E-03  3240   0.252E-01    0.201E-01
DAV:   6    -0.607632267171E+03   -0.95755E-04   -0.30182E-03  3390   0.184E-01    0.136E-01
DAV:   7    -0.607632150288E+03    0.11688E-03   -0.50918E-04  3090   0.898E-02    0.591E-02
DAV:   8    -0.607632164935E+03   -0.14647E-04   -0.21579E-04  3255   0.436E-02    0.236E-02
DAV:   9    -0.607632157115E+03    0.78200E-05   -0.23247E-05  1950   0.282E-02
   1 F= -.60763216E+03 E0= -.60763216E+03  d E =-.879231E-13
```

This is critic2's table, with the atoms in order of atomic number. Volumes are in bohr³, each of 0.14818 Å³. The last column has the valence electrons in each basin, and the columns cp, ncp and mult, which label the sites, aren't used. Nor are Pop and Lap, the sums of the whole density and its Laplacian, which the cusps spoil.

```
* Integrated atomic properties
# Integrable properties 1 to 4
# Id   cp   ncp   Name  Z   mult     Volume            Pop             Lap          electrons
  1    1    1      O    8   --   1.09261932E+02  9.72451579E+00 -1.62665737E-01  7.69664998E+00
  2    2    2      O    8   --   1.11402473E+02  9.71587408E+00 -1.17205247E-01  7.69015550E+00
  3    3    3      O    8   --   1.11334554E+02  9.72270703E+00 -1.42859600E-01  7.69410792E+00
  4    4    4      O    8   --   1.08082521E+02  9.72646615E+00  4.16357215E-01  7.69522844E+00
  5    5    5      O    8   --   1.10660477E+02  9.77356890E+00 -3.21477841E-01  7.69313623E+00
  6    6    6      O    8   --   1.11560157E+02  9.73007094E+00 -8.33361712E-02  7.69297557E+00
  7    7    7      O    8   --   1.13774355E+02  9.72226025E+00  2.03940812E-01  7.68586575E+00
  8    8    8      O    8   --   1.11465112E+02  9.71959997E+00  1.32735959E+00  7.69311529E+00
  9    9    9      O    8   --   1.11254023E+02  9.73482092E+00  4.90381734E-01  7.69300077E+00
  10   10   10     O    8   --   1.00680152E+02  9.71668383E+00  6.69307970E-01  7.70384107E+00
  11   11   11     O    8   --   1.10840837E+02  9.73866088E+00 -9.16762818E-03  7.69327275E+00
  12   12   12     O    8   --   1.14607079E+02  9.70506552E+00  2.44397419E-01  7.68667309E+00
  13   13   13     Al   13  --   2.81076857E+01  1.04399031E+01 -5.01737297E-01  5.64837948E-01
  14   14   14     Al   13  --   2.73724287E+01  1.04401439E+01 -3.45498806E-01  5.61522296E-01
  15   15   15     Al   13  --   2.76012909E+01  1.04344369E+01 -4.15767332E-02  5.65316223E-01
  16   16   16     Al   13  --   2.73397560E+01  1.04909769E+01 -4.59812832E-01  5.77463188E-01
  17   17   17     Al   13  --   2.74775077E+01  1.04320335E+01  1.39467246E-01  5.65068272E-01
  18   18   18     Al   13  --   2.83706971E+01  1.05163057E+01 -3.36621766E-01  5.67264252E-01
  19   19   19     Al   13  --   2.76969411E+01  1.03776782E+01 -1.28380386E-01  5.62859033E-01
  20   20   20     Al   13  --   2.79288453E+01  1.07480607E+01 -1.98176508E+00  5.62925676E-01
  21   21   21     Al   13  --   2.71041809E+01  1.04771055E+01 -9.67402461E-03  5.58575197E-01
  22   22   22     Al   13  --   2.82533450E+01  1.03811761E+01 -1.59234622E-01  5.65053323E-01
  23   23   23     Al   13  --   2.72921277E+01  1.03608065E+01  9.38823406E-03  5.67346283E-01
  24   24   24     Al   13  --   2.79874404E+01  1.04759889E+01 -2.37433760E-01  5.62313585E-01
  25   25   25     S    16  --   2.16576157E+02  1.73038081E+01  3.86340021E-01  7.49260612E+00
  26   26   26     S    16  --   2.29643972E+02  1.73723114E+01 -6.33663637E-02  7.49857966E+00
  27   27   27     S    16  --   2.26254482E+02  1.73255852E+01 -1.66593180E-01  7.50453849E+00
  28   28   28     S    16  --   2.19921564E+02  1.73639342E+01 -2.40058987E-01  7.51140115E+00
  29   29   29     S    16  --   2.21668513E+02  1.73255008E+01  1.67016388E-01  7.50541381E+00
  30   30   30     S    16  --   2.42314741E+02  1.74588797E+01  6.41202897E-01  7.50141715E+00
  31   31   31     S    16  --   2.16052479E+02  1.89269565E+01  1.23433537E+00  7.48312099E+00
  32   32   32     S    16  --   2.23258699E+02  1.76712214E+01 -2.48326270E-01  7.49761209E+00
  33   33   33     S    16  --   2.45858856E+02  1.74638229E+01  4.76610565E-01  7.50432073E+00
  34   34   34     S    16  --   2.13348804E+02  1.74027949E+01 -3.51342356E-01  7.49430802E+00
  35   35   35     S    16  --   2.38137450E+02  1.74437186E+01  6.30155109E-01  7.51117935E+00
  36   36   36     S    16  --   2.22224299E+02  1.77244325E+01  4.10889788E-02  7.49071976E+00
  37   37   37     Cl   17  --   2.54981880E+02  1.80525501E+01  9.32631669E-01  7.80343284E+00
  38   38   38     Cl   17  --   2.16273186E+02  1.78151149E+01 -1.47969052E+00  7.81831469E+00
  39   39   39     Cl   17  --   2.50392881E+02  1.76348597E+01  3.69114203E-01  7.79677224E+00
  40   40   40     Cl   17  --   2.40089970E+02  1.79900765E+01 -1.67590688E+00  7.81748289E+00
  41   41   41     Cl   17  --   2.35983754E+02  1.76935172E+01 -8.78492326E-02  7.80137926E+00
  42   42   42     Cl   17  --   2.30773340E+02  1.74798112E+01  1.10018779E+00  7.78926262E+00
  43   43   43     Cl   17  --   2.40633829E+02  1.82417005E+01  4.48154293E-01  7.81596532E+00
  44   44   44     Cl   17  --   2.54238518E+02  1.76106060E+01 -9.43049665E-02  7.80064251E+00
  45   45   45     Cl   17  --   2.31170084E+02  1.79062768E+01  9.30285831E-01  7.81697885E+00
  46   46   46     Cl   17  --   2.34472126E+02  1.79254105E+01 -2.67806905E-01  7.80343490E+00
  47   47   47     Cl   17  --   2.52387645E+02  1.77148669E+01 -1.32670641E+00  7.81701432E+00
  48   48   48     Cl   17  --   2.56436932E+02  1.79584602E+01 -1.94258905E-01  7.80432346E+00
  49   49   49     Ca   20  --   9.23456600E+01  1.81348708E+01 -3.26714093E-02  8.45469458E+00
  50   50   50     Ca   20  --   9.45783371E+01  1.80613709E+01 -5.72365079E-02  8.44499319E+00
  51   51   51     Ca   20  --   9.30528542E+01  1.80727393E+01  2.38838772E-01  8.39409857E+00
  52   52   52     Ca   20  --   8.88425187E+01  1.81925370E+01 -2.23294035E-02  8.41482013E+00
  53   53   53     Ca   20  --   9.43938311E+01  1.85577935E+01  2.27997413E-02  8.42028092E+00
  54   54   54     Ca   20  --   9.32400919E+01  1.80036602E+01  2.14745721E-01  8.46789371E+00
  55   55   55     Ca   20  --   9.37888427E+01  1.80396919E+01  1.12551668E-01  8.43986128E+00
  56   56   56     Ca   20  --   9.32585692E+01  1.88483160E+01  7.57252929E-02  8.42882073E+00
  57   57   57     Ca   20  --   9.54958955E+01  1.81321815E+01 -1.29935635E-01  8.42438831E+00
  58   58   58     Ca   20  --   9.39599130E+01  1.86968545E+01  2.25498423E-01  8.43084364E+00
  59   59   59     Ca   20  --   8.95621016E+01  1.83599187E+01 -2.91083514E-01  8.49126689E+00
  60   60   60     Ca   20  --   9.68184503E+01  1.81775492E+01  2.00320257E-02  8.40924900E+00
------------------------------------------------------------------------------------------------
  Sum                            8.38988714E+03  8.86388611E+02 -3.27252808E-12  3.84000000E+02
```

critic2 took 19.4 s, reading the grids included, with 16 threads (Intel(R) Xeon(R) Processor).

The basins hold 384.000 of the cell's 384 valence electrons, and fill 1243.25 of its 1243.25 Å³. An atom's charge is the valence count that the calculation gives it, less the electrons N in its basin. Its radius is that of a sphere of the basin's volume.

| Site | Atoms | Fractional position | Valence | N | Charge (e) | Volume (Å³) | Radius (Å) |
| --- | --- | --- | --- | --- | --- | --- | --- |
| Ca1 | 1 | 0.736 0.841 0.724 | 10 | 8.455 | +1.545 | 13.68 | 1.48 |
| Ca2 | 1 | 0.990 0.766 0.257 | 10 | 8.445 | +1.555 | 14.02 | 1.50 |
| Ca3 | 1 | 0.938 0.445 0.513 | 10 | 8.394 | +1.606 | 13.79 | 1.49 |
| Ca4 | 1 | 0.822 0.113 0.487 | 10 | 8.415 | +1.585 | 13.17 | 1.46 |
| Ca5 | 1 | 0.210 0.931 0.693 | 10 | 8.420 | +1.580 | 13.99 | 1.49 |
| Ca6 | 1 | 0.794 0.132 0.234 | 10 | 8.468 | +1.532 | 13.82 | 1.49 |
| Ca7 | 1 | 0.607 0.181 0.725 | 10 | 8.440 | +1.560 | 13.90 | 1.49 |
| Ca8 | 1 | 0.369 0.001 0.289 | 10 | 8.429 | +1.571 | 13.82 | 1.49 |
| Ca9 | 1 | 0.433 0.536 0.714 | 10 | 8.424 | +1.576 | 14.15 | 1.50 |
| Ca10 | 1 | 0.101 0.405 0.257 | 10 | 8.431 | +1.569 | 13.92 | 1.49 |
| Ca11 | 1 | 0.967 0.482 0.778 | 10 | 8.491 | +1.509 | 13.27 | 1.47 |
| Ca12 | 1 | 0.519 0.590 0.322 | 10 | 8.409 | +1.591 | 14.35 | 1.51 |
| Al1 | 1 | 0.995 0.846 0.940 | 3 | 0.565 | +2.435 | 4.17 | 1.00 |
| Al2 | 1 | 0.051 0.028 0.040 | 3 | 0.561 | +2.438 | 4.06 | 0.99 |
| Al3 | 1 | 0.059 0.578 0.940 | 3 | 0.565 | +2.435 | 4.09 | 0.99 |
| Al4 | 1 | 0.006 0.300 0.035 | 3 | 0.578 | +2.422 | 4.05 | 0.99 |
| Al5 | 1 | 0.337 0.179 0.939 | 3 | 0.565 | +2.435 | 4.07 | 0.99 |
| Al6 | 1 | 0.383 0.349 0.054 | 3 | 0.567 | +2.433 | 4.20 | 1.00 |
| Al7 | 1 | 0.386 0.900 0.943 | 3 | 0.563 | +2.437 | 4.10 | 0.99 |
| Al8 | 1 | 0.335 0.629 0.049 | 3 | 0.563 | +2.437 | 4.14 | 1.00 |
| Al9 | 1 | 0.673 0.508 0.952 | 3 | 0.559 | +2.441 | 4.02 | 0.99 |
| Al10 | 1 | 0.723 0.683 0.057 | 3 | 0.565 | +2.435 | 4.19 | 1.00 |
| Al11 | 1 | 0.708 0.243 0.939 | 3 | 0.567 | +2.433 | 4.04 | 0.99 |
| Al12 | 1 | 0.671 0.961 0.048 | 3 | 0.562 | +2.438 | 4.15 | 1.00 |
| S1 | 1 | 0.798 0.628 0.194 | 6 | 7.493 | -1.493 | 32.09 | 1.97 |
| S2 | 1 | 0.920 0.971 0.807 | 6 | 7.499 | -1.499 | 34.03 | 2.01 |
| S3 | 1 | 0.659 0.951 0.184 | 6 | 7.505 | -1.505 | 33.53 | 2.00 |
| S4 | 1 | 0.127 0.664 0.801 | 6 | 7.511 | -1.511 | 32.59 | 1.98 |
| S5 | 1 | 0.115 0.995 0.176 | 6 | 7.505 | -1.505 | 32.85 | 1.99 |
| S6 | 1 | 0.293 0.302 0.803 | 6 | 7.501 | -1.501 | 35.91 | 2.05 |
| S7 | 1 | 0.891 0.354 0.145 | 6 | 7.483 | -1.483 | 32.02 | 1.97 |
| S8 | 1 | 0.445 0.965 0.804 | 6 | 7.498 | -1.498 | 33.08 | 1.99 |
| S9 | 1 | 0.421 0.269 0.196 | 6 | 7.504 | -1.504 | 36.43 | 2.06 |
| S10 | 1 | 0.622 0.624 0.815 | 6 | 7.494 | -1.494 | 31.62 | 1.96 |
| S11 | 1 | 0.282 0.624 0.184 | 6 | 7.511 | -1.511 | 35.29 | 2.03 |
| S12 | 1 | 0.760 0.314 0.800 | 6 | 7.491 | -1.491 | 32.93 | 1.99 |
| Cl1 | 1 | 0.267 0.766 0.371 | 7 | 7.803 | -0.803 | 37.78 | 2.08 |
| Cl2 | 1 | 0.775 0.368 0.389 | 7 | 7.818 | -0.818 | 32.05 | 1.97 |
| Cl3 | 1 | 0.641 0.019 0.390 | 7 | 7.797 | -0.797 | 37.10 | 2.07 |
| Cl4 | 1 | 0.008 0.184 0.599 | 7 | 7.817 | -0.817 | 35.58 | 2.04 |
| Cl5 | 1 | 0.772 0.675 0.401 | 7 | 7.801 | -0.801 | 34.97 | 2.03 |
| Cl6 | 1 | 0.980 0.879 0.588 | 7 | 7.789 | -0.789 | 34.20 | 2.01 |
| Cl7 | 1 | 0.592 0.428 0.589 | 7 | 7.816 | -0.816 | 35.66 | 2.04 |
| Cl8 | 1 | 0.091 0.547 0.613 | 7 | 7.801 | -0.801 | 37.67 | 2.08 |
| Cl9 | 1 | 0.078 0.128 0.356 | 7 | 7.817 | -0.817 | 34.26 | 2.01 |
| Cl10 | 1 | 0.537 0.093 0.596 | 7 | 7.803 | -0.803 | 34.75 | 2.02 |
| Cl11 | 1 | 0.236 0.438 0.402 | 7 | 7.817 | -0.817 | 37.40 | 2.07 |
| Cl12 | 1 | 0.476 0.788 0.617 | 7 | 7.804 | -0.804 | 38.00 | 2.09 |
| O1 | 1 | 0.247 0.267 0.012 | 6 | 7.697 | -1.697 | 16.19 | 1.57 |
| O2 | 1 | 0.238 0.787 0.973 | 6 | 7.690 | -1.690 | 16.51 | 1.58 |
| O3 | 1 | 0.916 0.696 0.981 | 6 | 7.694 | -1.694 | 16.50 | 1.58 |
| O4 | 1 | 0.919 0.189 0.001 | 6 | 7.695 | -1.695 | 16.02 | 1.56 |
| O5 | 1 | 0.578 0.600 0.022 | 6 | 7.693 | -1.693 | 16.40 | 1.58 |
| O6 | 1 | 0.576 0.119 0.973 | 6 | 7.693 | -1.693 | 16.53 | 1.58 |
| O7 | 1 | 0.253 0.032 0.974 | 6 | 7.686 | -1.686 | 16.86 | 1.59 |
| O8 | 1 | 0.254 0.514 0.015 | 6 | 7.693 | -1.693 | 16.52 | 1.58 |
| O9 | 1 | 0.912 0.933 0.016 | 6 | 7.693 | -1.693 | 16.49 | 1.58 |
| O10 | 1 | 0.927 0.457 0.950 | 6 | 7.704 | -1.704 | 14.92 | 1.53 |
| O11 | 1 | 0.586 0.362 0.985 | 6 | 7.693 | -1.693 | 16.42 | 1.58 |
| O12 | 1 | 0.584 0.846 0.016 | 6 | 7.687 | -1.687 | 16.98 | 1.59 |

For an error bar the charges were found again in r²SCAN with lighter settings: 500 eV, a 2×1×1 mesh, a grid of 108×160×240 points and no rVV10.

```
* Integrated atomic properties
# Integrable properties 1 to 4
# Id   cp   ncp   Name  Z   mult     Volume            Pop             Lap          electrons
  1    1    1      O    8   --   1.09117892E+02  9.72637900E+00 -7.01611792E-01  7.69388549E+00
  2    2    2      O    8   --   1.11066758E+02  9.70593935E+00  2.90536344E-01  7.68654616E+00
  3    3    3      O    8   --   1.11092790E+02  9.71887784E+00 -3.13535385E-01  7.69078623E+00
  4    4    4      O    8   --   1.07747408E+02  9.74791075E+00 -4.11046046E-01  7.69063746E+00
  5    5    5      O    8   --   1.10417857E+02  9.71761031E+00 -2.78991656E-01  7.69003503E+00
  6    6    6      O    8   --   1.11199566E+02  9.71902125E+00 -3.41825062E-01  7.68915559E+00
  7    7    7      O    8   --   1.13464705E+02  9.70494551E+00  4.19467860E-01  7.68214201E+00
  8    8    8      O    8   --   1.11113744E+02  9.68796351E+00  4.98853383E-01  7.68913721E+00
  9    9    9      O    8   --   1.11027649E+02  9.69705926E+00 -1.52953467E-02  7.68965339E+00
  10   10   10     O    8   --   1.00494634E+02  9.83663655E+00  1.01329606E-01  7.70029114E+00
  11   11   11     O    8   --   1.10644566E+02  9.71094942E+00 -2.45167274E-02  7.69017296E+00
  12   12   12     O    8   --   1.14256722E+02  9.72248929E+00 -1.20426508E-01  7.68297421E+00
  13   13   13     Al   13  --   2.84341435E+01  1.03377305E+01  8.34499969E-01  5.70174383E-01
  14   14   14     Al   13  --   2.77126731E+01  1.02804119E+01 -1.05303165E+00  5.67041256E-01
  15   15   15     Al   13  --   2.78987700E+01  1.02622957E+01 -1.00288286E-01  5.70500333E-01
  16   16   16     Al   13  --   2.75582968E+01  1.04984435E+01  1.03092695E+00  5.81864142E-01
  17   17   17     Al   13  --   2.77769919E+01  1.03613184E+01  4.41841970E-01  5.70185716E-01
  18   18   18     Al   13  --   2.87882680E+01  1.05274140E+01 -3.33122692E-01  5.73446637E-01
  19   19   19     Al   13  --   2.80211630E+01  1.05713942E+01 -8.91122914E-01  5.68348339E-01
  20   20   20     Al   13  --   2.82778003E+01  1.04633293E+01 -1.33667688E+00  5.68367866E-01
  21   21   21     Al   13  --   2.73798805E+01  1.03536497E+01  1.08905322E+00  5.63225772E-01
  22   22   22     Al   13  --   2.86169384E+01  1.05649278E+01 -7.64563229E-01  5.70924178E-01
  23   23   23     Al   13  --   2.76163697E+01  1.04225446E+01 -6.89949882E-01  5.73107531E-01
  24   24   24     Al   13  --   2.83542248E+01  1.03166704E+01  2.40498325E-01  5.67874672E-01
  25   25   25     S    16  --   2.16436235E+02  1.72019768E+01  1.25148332E+00  7.49118914E+00
  26   26   26     S    16  --   2.29586053E+02  1.70917334E+01  8.50362821E-01  7.49766934E+00
  27   27   27     S    16  --   2.26108102E+02  1.74990943E+01 -8.02327629E-01  7.50270184E+00
  28   28   28     S    16  --   2.19729842E+02  1.73000274E+01 -1.79922320E-01  7.50962741E+00
  29   29   29     S    16  --   2.21450887E+02  1.71956892E+01  8.77065895E-01  7.50350799E+00
  30   30   30     S    16  --   2.41937146E+02  1.72812518E+01 -1.30150935E-01  7.49889978E+00
  31   31   31     S    16  --   2.16007926E+02  1.71873391E+01 -5.80849458E-02  7.48249784E+00
  32   32   32     S    16  --   2.23231454E+02  1.74224597E+01  2.66637571E-02  7.49597886E+00
  33   33   33     S    16  --   2.45450512E+02  1.75077036E+01  2.32135751E-01  7.50178511E+00
  34   34   34     S    16  --   2.13137300E+02  1.74109304E+01  1.40298145E+00  7.49335663E+00
  35   35   35     S    16  --   2.38168640E+02  1.74763032E+01  1.19348692E+00  7.50952233E+00
  36   36   36     S    16  --   2.22114673E+02  1.89992175E+01 -1.21764629E+00  7.48943228E+00
  37   37   37     Cl   17  --   2.55042035E+02  1.77003661E+01 -2.02914789E-01  7.80361727E+00
  38   38   38     Cl   17  --   2.16187220E+02  1.77865807E+01 -6.02208393E-01  7.81811622E+00
  39   39   39     Cl   17  --   2.50750115E+02  1.79480194E+01 -1.66808877E-01  7.79763154E+00
  40   40   40     Cl   17  --   2.40032116E+02  1.78830495E+01  1.18752128E-01  7.81741051E+00
  41   41   41     Cl   17  --   2.35907228E+02  1.76639481E+01 -7.50614528E-01  7.80162230E+00
  42   42   42     Cl   17  --   2.30794366E+02  1.79083553E+01 -4.14619398E-02  7.78932729E+00
  43   43   43     Cl   17  --   2.40766362E+02  1.75216048E+01 -8.52461170E-01  7.81672692E+00
  44   44   44     Cl   17  --   2.54498163E+02  1.76304417E+01  3.16487046E-01  7.80144702E+00
  45   45   45     Cl   17  --   2.31158290E+02  1.72443729E+01  3.77238304E-01  7.81701937E+00
  46   46   46     Cl   17  --   2.34352819E+02  1.97683769E+01  3.29940837E+00  7.80350673E+00
  47   47   47     Cl   17  --   2.52432733E+02  1.73942738E+01 -1.90302403E-01  7.81758952E+00
  48   48   48     Cl   17  --   2.56416210E+02  1.75827549E+01 -6.93440473E-01  7.80522772E+00
  49   49   49     Ca   20  --   9.23957605E+01  1.76361773E+01 -1.28673422E-02  8.45395886E+00
  50   50   50     Ca   20  --   9.45815225E+01  1.81180472E+01 -5.69916929E-02  8.44392994E+00
  51   51   51     Ca   20  --   9.31543067E+01  1.79898018E+01 -3.58642067E-01  8.39384779E+00
  52   52   52     Ca   20  --   8.90918832E+01  1.93613020E+01 -5.75368072E-01  8.41524442E+00
  53   53   53     Ca   20  --   9.44361820E+01  1.84305664E+01  1.47479686E-01  8.42011570E+00
  54   54   54     Ca   20  --   9.33033036E+01  1.86281455E+01  2.51705117E-01  8.46742828E+00
  55   55   55     Ca   20  --   9.38731805E+01  1.83739047E+01 -1.51350088E+00  8.43880285E+00
  56   56   56     Ca   20  --   9.32132413E+01  1.81565776E+01 -4.15198982E-02  8.42818512E+00
  57   57   57     Ca   20  --   9.54860996E+01  1.84459641E+01  6.64182393E-02  8.42334949E+00
  58   58   58     Ca   20  --   9.40723651E+01  1.83833243E+01 -1.21124153E-01  8.43052978E+00
  59   59   59     Ca   20  --   8.95986143E+01  1.79223303E+01  7.54363633E-01  8.48985867E+00
  60   60   60     Ca   20  --   9.69044482E+01  1.80716613E+01 -1.68677195E-01  8.40886176E+00
------------------------------------------------------------------------------------------------
  Sum                            8.38988714E+03  8.84779585E+02  6.40035247E-12  3.84000001E+02
```

critic2 took 15.6 s, reading the grids included, with 16 threads (Intel(R) Xeon(R) Processor).

Then they were found with those settings in the hybrid HSE06.

```
       N       E                     dE             d eps       ncg     rms          rms(c)
DAV:   1    -0.465588430167E+03   -0.46559E+03   -0.63218E+00  1320   0.926E+00    0.143E+01
DAV:   2    -0.465671480015E+03   -0.83050E-01   -0.64245E-01  1860   0.319E+00    0.198E+01
DAV:   3    -0.465666511012E+03    0.49690E-02   -0.29581E-02  1770   0.622E-01    0.158E+01
DAV:   4    -0.465663606869E+03    0.29041E-02   -0.63611E-03  1350   0.205E-01    0.119E+01
DAV:   5    -0.465662142445E+03    0.14644E-02   -0.12254E-03   840   0.106E-01    0.892E+00
DAV:   6    -0.465661327273E+03    0.81517E-03   -0.81588E-04   840   0.146E-01    0.668E+00
DAV:   7    -0.465660900298E+03    0.42698E-03   -0.85188E-04   840   0.134E-01    0.499E+00
DAV:   8    -0.465660698402E+03    0.20190E-03   -0.78830E-04   750   0.143E-01    0.372E+00
DAV:   9    -0.465660605296E+03    0.93105E-04   -0.69962E-04   660   0.134E-01    0.277E+00
DAV:  10    -0.465660568406E+03    0.36891E-04   -0.59831E-04   660   0.126E-01    0.206E+00
DAV:  11    -0.465660557345E+03    0.11060E-04   -0.50377E-04   720   0.116E-01    0.152E+00
DAV:  12    -0.465660556626E+03    0.71913E-06   -0.38477E-04   660   0.997E-02    0.112E+00
DAV:  13    -0.465660558212E+03   -0.15862E-05   -0.29442E-04   660   0.928E-02    0.821E-01
DAV:  14    -0.465660562484E+03   -0.42719E-05   -0.25202E-04   720   0.778E-02
   1 F= -.46566056E+03 E0= -.46566056E+03  d E =-.223013E-11
```

```
* Integrated atomic properties
# Integrable properties 1 to 4
# Id   cp   ncp   Name  Z   mult     Volume            Pop             Lap          electrons
  1    1    1      O    8   --   1.08883889E+02  9.71984717E+00 -6.97110586E-01  7.68707664E+00
  2    2    2      O    8   --   1.10819075E+02  9.69917773E+00  2.69693326E-01  7.67958557E+00
  3    3    3      O    8   --   1.10862119E+02  9.71243805E+00 -2.96458253E-01  7.68410018E+00
  4    4    4      O    8   --   1.07535920E+02  9.74230283E+00 -3.45164011E-01  7.68478729E+00
  5    5    5      O    8   --   1.10159457E+02  9.71093268E+00 -2.71882013E-01  7.68308894E+00
  6    6    6      O    8   --   1.10956695E+02  9.71257820E+00 -3.31049427E-01  7.68249238E+00
  7    7    7      O    8   --   1.13208645E+02  9.69825103E+00  4.15903141E-01  7.67527977E+00
  8    8    8      O    8   --   1.10841478E+02  9.68119012E+00  4.96744397E-01  7.68205461E+00
  9    9    9      O    8   --   1.10788450E+02  9.69064862E+00 -1.07274807E-02  7.68306283E+00
  10   10   10     O    8   --   1.00381418E+02  9.83339804E+00  8.07430565E-02  7.69681126E+00
  11   11   11     O    8   --   1.10377320E+02  9.70425521E+00 -9.61314665E-03  7.68316299E+00
  12   12   12     O    8   --   1.13999449E+02  9.71571131E+00 -1.14285167E-01  7.67605019E+00
  13   13   13     Al   13  --   2.87764494E+01  1.03525504E+01  8.17282643E-01  5.84415750E-01
  14   14   14     Al   13  --   2.80129364E+01  1.02944725E+01 -1.04379567E+00  5.80509217E-01
  15   15   15     Al   13  --   2.82234895E+01  1.02768411E+01 -9.86929305E-02  5.84463442E-01
  16   16   16     Al   13  --   2.78466589E+01  1.05129813E+01  1.00212583E+00  5.95782712E-01
  17   17   17     Al   13  --   2.81074612E+01  1.03759746E+01  4.20230281E-01  5.84247965E-01
  18   18   18     Al   13  --   2.91494823E+01  1.05423790E+01 -3.26625726E-01  5.87813059E-01
  19   19   19     Al   13  --   2.83556679E+01  1.05859148E+01 -8.53544325E-01  5.82265066E-01
  20   20   20     Al   13  --   2.86137640E+01  1.04778238E+01 -1.32156820E+00  5.82271918E-01
  21   21   21     Al   13  --   2.76677538E+01  1.03676457E+01  1.06746778E+00  5.76621065E-01
  22   22   22     Al   13  --   2.89538432E+01  1.05797344E+01 -7.60187611E-01  5.85133368E-01
  23   23   23     Al   13  --   2.79384744E+01  1.04371895E+01 -6.63410004E-01  5.87150746E-01
  24   24   24     Al   13  --   2.86791343E+01  1.03310135E+01  2.07735239E-01  5.81642460E-01
  25   25   25     S    16  --   2.16341286E+02  1.71997716E+01  1.15305299E+00  7.48879995E+00
  26   26   26     S    16  --   2.29547276E+02  1.70890339E+01  7.62541177E-01  7.49482011E+00
  27   27   27     S    16  --   2.26084981E+02  1.74969141E+01 -6.52210304E-01  7.50046085E+00
  28   28   28     S    16  --   2.19624628E+02  1.72965378E+01 -1.71225597E-01  7.50566250E+00
  29   29   29     S    16  --   2.21377896E+02  1.71925274E+01  8.65164777E-01  7.50024723E+00
  30   30   30     S    16  --   2.41891129E+02  1.72782962E+01 -1.76396456E-01  7.49568400E+00
  31   31   31     S    16  --   2.15902967E+02  1.71823230E+01 -5.31447460E-03  7.47691620E+00
  32   32   32     S    16  --   2.23115129E+02  1.74197350E+01  4.18584221E-02  7.49314482E+00
  33   33   33     S    16  --   2.45294003E+02  1.75044524E+01  2.46478606E-01  7.49835066E+00
  34   34   34     S    16  --   2.13045548E+02  1.74085008E+01  1.46463226E+00  7.49048375E+00
  35   35   35     S    16  --   2.38177270E+02  1.74737937E+01  1.21066292E+00  7.50697698E+00
  36   36   36     S    16  --   2.21994882E+02  1.89964816E+01 -1.37112496E+00  7.48635456E+00
  37   37   37     Cl   17  --   2.55232522E+02  1.77052707E+01 -2.46537545E-01  7.80979611E+00
  38   38   38     Cl   17  --   2.16291109E+02  1.77909065E+01 -6.99041769E-01  7.82308178E+00
  39   39   39     Cl   17  --   2.50819818E+02  1.79528318E+01 -1.40680242E-01  7.80358456E+00
  40   40   40     Cl   17  --   2.40214101E+02  1.78880990E+01  3.15856870E-02  7.82326160E+00
  41   41   41     Cl   17  --   2.36009586E+02  1.76690348E+01 -7.61623090E-01  7.80772901E+00
  42   42   42     Cl   17  --   2.30862512E+02  1.79133058E+01  7.58439228E-02  7.79508600E+00
  43   43   43     Cl   17  --   2.40859230E+02  1.75266244E+01 -8.94708816E-01  7.82248132E+00
  44   44   44     Cl   17  --   2.54564979E+02  1.76359890E+01  3.36380983E-01  7.80780677E+00
  45   45   45     Cl   17  --   2.31281022E+02  1.72489160E+01  3.81086984E-01  7.82230232E+00
  46   46   46     Cl   17  --   2.34472972E+02  1.97735073E+01  3.17063761E+00  7.80941791E+00
  47   47   47     Cl   17  --   2.52588548E+02  1.73993219E+01 -1.72758953E-01  7.82358812E+00
  48   48   48     Cl   17  --   2.56689614E+02  1.75885280E+01 -6.84945641E-01  7.81193666E+00
  49   49   49     Ca   20  --   9.22068700E+01  1.76247631E+01 -1.65129961E-02  8.44271998E+00
  50   50   50     Ca   20  --   9.44561076E+01  1.81074081E+01 -5.50111608E-02  8.43347373E+00
  51   51   51     Ca   20  --   9.30046433E+01  1.79799084E+01 -3.48222255E-01  8.38440520E+00
  52   52   52     Ca   20  --   8.89345620E+01  1.93510807E+01 -5.08419248E-01  8.40537157E+00
  53   53   53     Ca   20  --   9.42987192E+01  1.84204107E+01  1.58859458E-01  8.41018532E+00
  54   54   54     Ca   20  --   9.31753664E+01  1.86176396E+01  1.86095577E-01  8.45698061E+00
  55   55   55     Ca   20  --   9.37447947E+01  1.83635333E+01 -1.27887797E+00  8.42855123E+00
  56   56   56     Ca   20  --   9.31148799E+01  1.81469689E+01 -5.37740217E-02  8.41883269E+00
  57   57   57     Ca   20  --   9.53079434E+01  1.84352150E+01  3.99473046E-02  8.41271365E+00
  58   58   58     Ca   20  --   9.39410392E+01  1.83731501E+01 -1.16297770E-01  8.42044368E+00
  59   59   59     Ca   20  --   8.94944054E+01  1.79119974E+01  7.47711375E-01  8.47952511E+00
  60   60   60     Ca   20  --   9.67857722E+01  1.80613964E+01 -1.52667911E-01  8.39895533E+00
------------------------------------------------------------------------------------------------
  Sum                            8.38988714E+03  8.84779426E+02  4.41990888E-12  3.84000001E+02
```

The error bar is the root of the sum of the squares of the two changes in each element's mean. It covers the settings and the choice between these two functionals, and not the choice of how to divide space.

| Element | First run (e) | Lighter settings (e) | HSE06 (e) | ± |
| --- | --- | --- | --- | --- |
| Ca | +1.565 | +1.565 | +1.576 | 0.010 |
| Al | +2.435 | +2.430 | +2.416 | 0.015 |
| S | -1.500 | -1.498 | -1.495 | 0.004 |
| Cl | -0.807 | -0.807 | -0.813 | 0.006 |
| O | -1.693 | -1.690 | -1.683 | 0.007 |

Hirshfeld's rule divides space otherwise. It shares the density at each point among the atoms in proportion to their free, neutral densities, and usually gives smaller charges. Here it was applied to the smooth valence density of the first run.

```
* Integrated atomic properties
# Integrable properties 1 to 4
# Id   cp   ncp   Name  Z   mult     Volume            Pop             Lap          electrons
  1    1    1      O    8   --   5.31394199E+01  8.31906661E+00 -3.22485609E+00  6.26891908E+00
  2    2    2      O    8   --   5.40720113E+01  8.31918217E+00 -3.22122850E+00  6.27304937E+00
  3    3    3      O    8   --   5.36190726E+01  8.31913221E+00 -3.23645283E+00  6.27041975E+00
  4    4    4      O    8   --   5.23619975E+01  8.31771266E+00 -3.24958222E+00  6.26416821E+00
  5    5    5      O    8   --   5.38542231E+01  8.37322286E+00 -3.21686390E+00  6.27145616E+00
  6    6    6      O    8   --   5.34874419E+01  8.32501086E+00 -3.23584652E+00  6.26676587E+00
  7    7    7      O    8   --   5.42981050E+01  8.32817630E+00 -3.21292567E+00  6.26980693E+00
  8    8    8      O    8   --   5.35910412E+01  8.31591210E+00 -3.24149779E+00  6.26928887E+00
  9    9    9      O    8   --   5.34602416E+01  8.33169541E+00 -3.23369579E+00  6.26879870E+00
  10   10   10     O    8   --   5.07299388E+01  8.29333293E+00 -3.31570143E+00  6.26265907E+00
  11   11   11     O    8   --   5.33244060E+01  8.33349775E+00 -3.24194615E+00  6.26757660E+00
  12   12   12     O    8   --   5.46633520E+01  8.31135715E+00 -3.21830445E+00  6.27284392E+00
  13   13   13     Al   13  --   1.20294531E+02  1.24660946E+01  3.73760775E+00  2.61634026E+00
  14   14   14     Al   13  --   1.19697988E+02  1.24703069E+01  3.74357601E+00  2.62111855E+00
  15   15   15     Al   13  --   1.14781911E+02  1.24623177E+01  3.70605658E+00  2.62195263E+00
  16   16   16     Al   13  --   1.09587944E+02  1.25380643E+01  3.66367892E+00  2.65389382E+00
  17   17   17     Al   13  --   1.20562533E+02  1.24621524E+01  3.72815633E+00  2.62268565E+00
  18   18   18     Al   13  --   1.22121161E+02  1.25372837E+01  3.72045191E+00  2.61487479E+00
  19   19   19     Al   13  --   1.24756028E+02  1.24036035E+01  3.76510391E+00  2.61573912E+00
  20   20   20     Al   13  --   1.22784424E+02  1.27738081E+01  3.76162676E+00  2.61476947E+00
  21   21   21     Al   13  --   1.12594426E+02  1.25158916E+01  3.74070510E+00  2.62494229E+00
  22   22   22     Al   13  --   1.21836075E+02  1.24082229E+01  3.75488293E+00  2.61770628E+00
  23   23   23     Al   13  --   1.16782202E+02  1.23912333E+01  3.70616100E+00  2.62703904E+00
  24   24   24     Al   13  --   1.21662587E+02  1.24982843E+01  3.74863989E+00  2.61148414E+00
  25   25   25     S    16  --   1.39248088E+02  1.60728716E+01 -1.47170666E+00  6.26601790E+00
  26   26   26     S    16  --   1.46466152E+02  1.61300812E+01 -1.48795129E+00  6.26056223E+00
  27   27   27     S    16  --   1.40856303E+02  1.60651619E+01 -1.51810909E+00  6.24900638E+00
  28   28   28     S    16  --   1.38836876E+02  1.60663895E+01 -1.56797030E+00  6.21908221E+00
  29   29   29     S    16  --   1.39574356E+02  1.60613974E+01 -1.50151422E+00  6.24613423E+00
  30   30   30     S    16  --   1.50313793E+02  1.61994905E+01 -1.49258152E+00  6.24628641E+00
  31   31   31     S    16  --   1.40944183E+02  1.77009174E+01 -1.38531627E+00  6.25962727E+00
  32   32   32     S    16  --   1.40929806E+02  1.64282983E+01 -1.47104651E+00  6.25924867E+00
  33   33   33     S    16  --   1.52187221E+02  1.62126839E+01 -1.51116836E+00  6.25695545E+00
  34   34   34     S    16  --   1.36131960E+02  1.61594067E+01 -1.45207116E+00  6.25628056E+00
  35   35   35     S    16  --   1.46236096E+02  1.61882185E+01 -1.52168618E+00  6.25963583E+00
  36   36   36     S    16  --   1.42406517E+02  1.64857565E+01 -1.42193323E+00  6.25713656E+00
  37   37   37     Cl   17  --   1.74742667E+02  1.73976604E+01 -1.45154647E+00  7.15505853E+00
  38   38   38     Cl   17  --   1.45669017E+02  1.70932128E+01 -1.64296886E+00  7.10404082E+00
  39   39   39     Cl   17  --   1.67917838E+02  1.69698705E+01 -1.46647729E+00  7.13890497E+00
  40   40   40     Cl   17  --   1.58580979E+02  1.72891956E+01 -1.58847781E+00  7.12340619E+00
  41   41   41     Cl   17  --   1.66002577E+02  1.70337056E+01 -1.46845581E+00  7.14833964E+00
  42   42   42     Cl   17  --   1.65349075E+02  1.68225124E+01 -1.42895734E+00  7.13930177E+00
  43   43   43     Cl   17  --   1.62542004E+02  1.75728893E+01 -1.51108720E+00  7.15342522E+00
  44   44   44     Cl   17  --   1.69371009E+02  1.69546464E+01 -1.44882699E+00  7.15112686E+00
  45   45   45     Cl   17  --   1.52438947E+02  1.71849054E+01 -1.63827972E+00  7.10328787E+00
  46   46   46     Cl   17  --   1.60340034E+02  1.72392303E+01 -1.53070991E+00  7.12440442E+00
  47   47   47     Cl   17  --   1.68034239E+02  1.70407914E+01 -1.51591383E+00  7.14925122E+00
  48   48   48     Cl   17  --   1.77014157E+02  1.73235957E+01 -1.40923265E+00  7.17536009E+00
  49   49   49     Ca   20  --   1.97720840E+02  1.94386408E+01  2.36823039E+00  9.74042133E+00
  50   50   50     Ca   20  --   2.08693927E+02  1.93570628E+01  2.36279545E+00  9.72172402E+00
  51   51   51     Ca   20  --   2.50560882E+02  1.93838745E+01  2.89646636E+00  9.69178989E+00
  52   52   52     Ca   20  --   2.40359801E+02  1.95097666E+01  2.88830818E+00  9.71741763E+00
  53   53   53     Ca   20  --   2.23304115E+02  1.98651786E+01  2.54930584E+00  9.71108571E+00
  54   54   54     Ca   20  --   2.03370979E+02  1.92908686E+01  2.27175493E+00  9.73412209E+00
  55   55   55     Ca   20  --   2.14123766E+02  1.93405196E+01  2.39997261E+00  9.72152206E+00
  56   56   56     Ca   20  --   2.36805317E+02  2.01450996E+01  2.49619928E+00  9.70875753E+00
  57   57   57     Ca   20  --   2.21558694E+02  1.94292810E+01  2.45138452E+00  9.70498254E+00
  58   58   58     Ca   20  --   2.12316615E+02  2.00120932E+01  2.44530734E+00  9.72751784E+00
  59   59   59     Ca   20  --   1.95494658E+02  1.96357712E+01  2.24227313E+00  9.74108077E+00
  60   60   60     Ca   20  --   2.35380596E+02  1.94730023E+01  2.60424490E+00  9.68939852E+00
------------------------------------------------------------------------------------------------
  Sum                            8.38988714E+03  8.86388611E+02 -2.93741920E-10  3.84000000E+02
```

critic2 took 35.0 s, reading the grids included, with 16 threads (Intel(R) Xeon(R) Processor).

| Element | Valence | Mean N | Hirshfeld charge (e) | Bader charge (e) |
| --- | --- | --- | --- | --- |
| Ca | 10 | 9.717 | +0.283 | +1.565 |
| Al | 3 | 2.622 | +0.378 | +2.435 |
| S | 6 | 6.253 | -0.253 | -1.500 |
| Cl | 7 | 7.139 | -0.139 | -0.807 |
| O | 6 | 6.269 | -0.269 | -1.693 |

The nominal charges are oxidation states that were assumed with the composition, and not calculated, so they need not be this structure's. Against them the mean Bader charges are Ca +1.56 for +2 (78%), Al +2.43 for +3 (81%), S -1.50 for -2 (75%), Cl -0.81 for -1 (81%) and O -1.69 for -2 (85%).

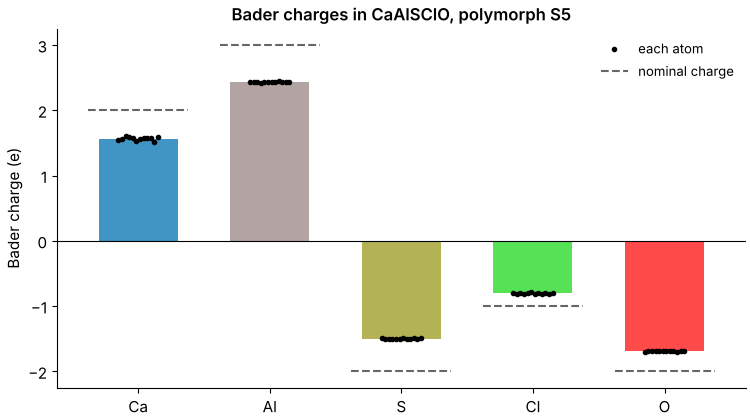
The Bader charge of each atom (dots) and each element's mean (bars), with the assumed nominal charges (dashed).

Neighbours are pairs with no third atom in the sphere that they span, and within 1.2 times either atom's nearest distance, with each distance scaled by the two covalent radii. A contact with under a fifth of the density of the densest one between the same elements is left out, as is one whose line dips twice. Along each pair's straight line the density of all electrons was interpolated, and its least value found. That lies close to the bond critical point of an unbent bond. It is low where closed shells touch, and higher where electrons are shared. Its place divides the distance into two radii.

| Pair | Distance (Å) | In the cell | Least density (e/Å³) | First radius (Å) | Second radius (Å) |
| --- | --- | --- | --- | --- | --- |
| Al4–O1 | 1.782 | 1 | 0.627 | 0.75 | 1.03 |
| Al2–O7 | 1.783 | 1 | 0.623 | 0.75 | 1.03 |
| Al2–O9 | 1.786 | 1 | 0.622 | 0.75 | 1.04 |
| Al11–O4 | 1.787 | 1 | 0.613 | 0.75 | 1.04 |
| Al4–O4 | 1.793 | 1 | 0.609 | 0.75 | 1.04 |
| Al11–O6 | 1.793 | 1 | 0.610 | 0.75 | 1.04 |
| Al7–O2 | 1.794 | 1 | 0.611 | 0.75 | 1.04 |
| Al12–O12 | 1.795 | 1 | 0.610 | 0.75 | 1.04 |
| Al2–O4 | 1.796 | 1 | 0.601 | 0.75 | 1.04 |
| Al5–O7 | 1.796 | 1 | 0.605 | 0.75 | 1.04 |
| Al10–O5 | 1.797 | 1 | 0.603 | 0.75 | 1.04 |
| Al6–O1 | 1.799 | 1 | 0.598 | 0.76 | 1.04 |
| Al9–O5 | 1.799 | 1 | 0.601 | 0.76 | 1.04 |
| Al5–O1 | 1.802 | 1 | 0.590 | 0.76 | 1.05 |
| Al9–O11 | 1.802 | 1 | 0.598 | 0.76 | 1.05 |
| Al3–O8 | 1.803 | 1 | 0.593 | 0.76 | 1.05 |
| Al8–O8 | 1.804 | 1 | 0.594 | 0.76 | 1.05 |
| Al3–O3 | 1.805 | 1 | 0.590 | 0.76 | 1.05 |
| Al12–O6 | 1.806 | 1 | 0.586 | 0.76 | 1.05 |
| Al5–O6 | 1.808 | 1 | 0.584 | 0.76 | 1.05 |
| Al6–O11 | 1.808 | 1 | 0.582 | 0.76 | 1.05 |
| Al7–O7 | 1.808 | 1 | 0.581 | 0.76 | 1.05 |
| Al3–O10 | 1.809 | 1 | 0.588 | 0.76 | 1.05 |
| Al7–O12 | 1.809 | 1 | 0.583 | 0.76 | 1.05 |
| Al8–O2 | 1.810 | 1 | 0.582 | 0.76 | 1.05 |
| Al8–O5 | 1.812 | 1 | 0.578 | 0.76 | 1.05 |
| Al11–O11 | 1.812 | 1 | 0.578 | 0.76 | 1.05 |
| Al1–O3 | 1.813 | 1 | 0.581 | 0.76 | 1.05 |
| Al12–O9 | 1.814 | 1 | 0.576 | 0.76 | 1.05 |
| Al1–O9 | 1.815 | 1 | 0.574 | 0.76 | 1.05 |
| Al10–O3 | 1.816 | 1 | 0.570 | 0.76 | 1.05 |
| Al1–O2 | 1.826 | 1 | 0.559 | 0.77 | 1.06 |
| Al6–O8 | 1.828 | 1 | 0.554 | 0.77 | 1.06 |
| Al4–O10 | 1.833 | 1 | 0.550 | 0.77 | 1.06 |
| Al10–O12 | 1.833 | 1 | 0.547 | 0.77 | 1.06 |
| Al9–O10 | 1.842 | 1 | 0.541 | 0.77 | 1.07 |
| Al4–S7 | 2.130 | 1 | 0.547 | 0.81 | 1.32 |
| Al11–S12 | 2.144 | 1 | 0.538 | 0.81 | 1.33 |
| Al7–S8 | 2.148 | 1 | 0.534 | 0.79 | 1.35 |
| Al9–S10 | 2.151 | 1 | 0.534 | 0.80 | 1.36 |
| Al2–S5 | 2.153 | 1 | 0.523 | 0.80 | 1.36 |
| Al5–S6 | 2.159 | 1 | 0.525 | 0.80 | 1.36 |
| Al8–S11 | 2.160 | 1 | 0.518 | 0.80 | 1.36 |
| Al10–S1 | 2.163 | 1 | 0.522 | 0.80 | 1.36 |
| Al12–S3 | 2.163 | 1 | 0.516 | 0.80 | 1.36 |
| Al6–S9 | 2.169 | 1 | 0.519 | 0.80 | 1.37 |
| Al1–S2 | 2.171 | 1 | 0.512 | 0.80 | 1.37 |
| Al3–S4 | 2.183 | 1 | 0.502 | 0.81 | 1.38 |
| Ca11–S12 | 2.621 | 1 | 0.274 | 1.21 | 1.42 |
| Ca6–S7 | 2.668 | 1 | 0.253 | 1.23 | 1.44 |
| Ca7–S12 | 2.674 | 1 | 0.245 | 1.23 | 1.44 |
| Ca1–S10 | 2.692 | 1 | 0.232 | 1.24 | 1.45 |
| Ca8–S3 | 2.721 | 1 | 0.219 | 1.25 | 1.47 |
| Ca8–S5 | 2.731 | 1 | 0.207 | 1.26 | 1.47 |
| Ca11–S4 | 2.735 | 1 | 0.223 | 1.26 | 1.48 |
| Ca10–S7 | 2.743 | 1 | 0.210 | 1.23 | 1.51 |
| Ca11–S6 | 2.754 | 1 | 0.207 | 1.24 | 1.51 |
| Ca5–S8 | 2.759 | 1 | 0.209 | 1.24 | 1.52 |
| Ca9–S10 | 2.767 | 1 | 0.203 | 1.25 | 1.52 |
| Ca2–S1 | 2.780 | 1 | 0.199 | 1.25 | 1.53 |
| Ca5–S2 | 2.795 | 1 | 0.198 | 1.26 | 1.54 |
| Ca12–S11 | 2.795 | 1 | 0.189 | 1.26 | 1.54 |
| Ca1–S8 | 2.799 | 1 | 0.192 | 1.26 | 1.54 |
| Ca12–S1 | 2.806 | 1 | 0.190 | 1.26 | 1.54 |
| Ca2–S5 | 2.816 | 1 | 0.186 | 1.27 | 1.55 |
| Ca6–S3 | 2.826 | 1 | 0.181 | 1.27 | 1.55 |
| Ca7–S8 | 2.827 | 1 | 0.179 | 1.27 | 1.55 |
| Ca6–S5 | 2.835 | 1 | 0.181 | 1.28 | 1.56 |
| Ca10–S9 | 2.844 | 1 | 0.175 | 1.28 | 1.56 |
| Ca2–S11 | 2.850 | 1 | 0.168 | 1.28 | 1.57 |
| Ca6–S9 | 2.856 | 1 | 0.170 | 1.29 | 1.57 |
| Ca11–S10 | 2.858 | 1 | 0.178 | 1.29 | 1.57 |
| Ca7–S6 | 2.880 | 1 | 0.161 | 1.30 | 1.58 |
| Ca1–S2 | 2.881 | 1 | 0.167 | 1.30 | 1.58 |
| Ca2–S3 | 2.881 | 1 | 0.164 | 1.30 | 1.58 |
| Ca10–S1 | 2.928 | 1 | 0.150 | 1.32 | 1.61 |
| Ca9–S6 | 2.929 | 1 | 0.145 | 1.32 | 1.61 |
| Ca10–S11 | 2.930 | 1 | 0.148 | 1.32 | 1.61 |
| Ca7–S2 | 2.941 | 1 | 0.137 | 1.32 | 1.62 |
| Ca9–S4 | 2.959 | 1 | 0.136 | 1.33 | 1.63 |
| Ca8–S9 | 2.993 | 1 | 0.130 | 1.35 | 1.65 |
| Ca9–S12 | 3.099 | 1 | 0.106 | 1.36 | 1.74 |
| Ca5–S4 | 3.108 | 1 | 0.093 | 1.37 | 1.74 |
| Ca1–S4 | 3.202 | 1 | 0.085 | 1.41 | 1.79 |
| Ca4–Cl6 | 2.654 | 1 | 0.232 | 1.22 | 1.43 |
| Ca4–Cl10 | 2.655 | 1 | 0.228 | 1.22 | 1.43 |
| Ca11–Cl8 | 2.660 | 1 | 0.226 | 1.22 | 1.44 |
| Ca3–Cl8 | 2.695 | 1 | 0.206 | 1.24 | 1.46 |
| Ca8–Cl9 | 2.696 | 1 | 0.203 | 1.24 | 1.46 |
| Ca6–Cl3 | 2.700 | 1 | 0.210 | 1.24 | 1.46 |
| Ca7–Cl10 | 2.706 | 1 | 0.206 | 1.24 | 1.46 |
| Ca3–Cl5 | 2.707 | 1 | 0.205 | 1.25 | 1.46 |
| Ca4–Cl3 | 2.717 | 1 | 0.194 | 1.25 | 1.47 |
| Ca12–Cl1 | 2.717 | 1 | 0.201 | 1.25 | 1.47 |
| Ca1–Cl6 | 2.723 | 1 | 0.198 | 1.25 | 1.47 |
| Ca4–Cl9 | 2.724 | 1 | 0.192 | 1.25 | 1.47 |
| Ca12–Cl2 | 2.738 | 1 | 0.184 | 1.26 | 1.48 |
| Ca4–Cl2 | 2.742 | 1 | 0.185 | 1.26 | 1.48 |
| Ca3–Cl11 | 2.750 | 1 | 0.184 | 1.27 | 1.49 |
| Ca5–Cl6 | 2.753 | 1 | 0.186 | 1.27 | 1.49 |
| Ca2–Cl5 | 2.756 | 1 | 0.182 | 1.27 | 1.49 |
| Ca4–Cl4 | 2.756 | 1 | 0.184 | 1.27 | 1.49 |
| Ca5–Cl12 | 2.757 | 1 | 0.188 | 1.27 | 1.49 |
| Ca10–Cl11 | 2.759 | 1 | 0.184 | 1.27 | 1.49 |
| Ca8–Cl3 | 2.760 | 1 | 0.177 | 1.27 | 1.49 |
| Ca3–Cl4 | 2.764 | 1 | 0.176 | 1.27 | 1.49 |
| Ca9–Cl7 | 2.771 | 1 | 0.177 | 1.27 | 1.50 |
| Ca3–Cl7 | 2.780 | 1 | 0.173 | 1.28 | 1.50 |
| Ca8–Cl1 | 2.786 | 1 | 0.173 | 1.28 | 1.50 |
| Ca9–Cl12 | 2.829 | 1 | 0.160 | 1.27 | 1.56 |
| Ca12–Cl5 | 2.833 | 1 | 0.156 | 1.27 | 1.56 |
| Ca2–Cl1 | 2.843 | 1 | 0.153 | 1.28 | 1.56 |
| Ca3–Cl2 | 2.867 | 1 | 0.141 | 1.29 | 1.58 |
| Ca5–Cl4 | 2.876 | 1 | 0.134 | 1.29 | 1.58 |
| Ca7–Cl7 | 2.902 | 1 | 0.133 | 1.31 | 1.60 |
| Ca1–Cl12 | 2.935 | 1 | 0.127 | 1.32 | 1.61 |
| Ca6–Cl9 | 2.954 | 1 | 0.116 | 1.33 | 1.62 |
| Ca12–Cl11 | 2.955 | 1 | 0.114 | 1.33 | 1.63 |
| Ca1–Cl10 | 3.026 | 1 | 0.101 | 1.36 | 1.66 |
| Ca10–Cl9 | 3.046 | 1 | 0.092 | 1.37 | 1.68 |
| Ca9–Cl8 | 3.056 | 1 | 0.092 | 1.38 | 1.68 |
| Ca10–Cl2 | 3.108 | 1 | 0.080 | 1.40 | 1.71 |
| Ca11–O10 | 2.700 | 1 | 0.116 | 1.32 | 1.38 |
| Ca11–Ca9 | 3.652 | 1 | 0.044 | 1.90 | 1.75 |
| Ca6–Ca8 | 3.696 | 1 | 0.049 | 1.88 | 1.81 |
| Ca1–Ca7 | 3.775 | 1 | 0.043 | 1.85 | 1.93 |
| Ca1–Ca5 | 3.817 | 1 | 0.049 | 1.83 | 1.98 |
| Ca1–Ca5 | 3.826 | 1 | 0.044 | 1.80 | 2.03 |
| Ca1–Ca11 | 3.891 | 1 | 0.048 | 1.79 | 2.10 |
| Ca7–Ca9 | 3.912 | 1 | 0.044 | 2.15 | 1.76 |
| Ca2–Ca6 | 3.996 | 1 | 0.049 | 2.20 | 1.80 |
| Ca10–Ca2 | 4.001 | 1 | 0.043 | 1.84 | 2.16 |

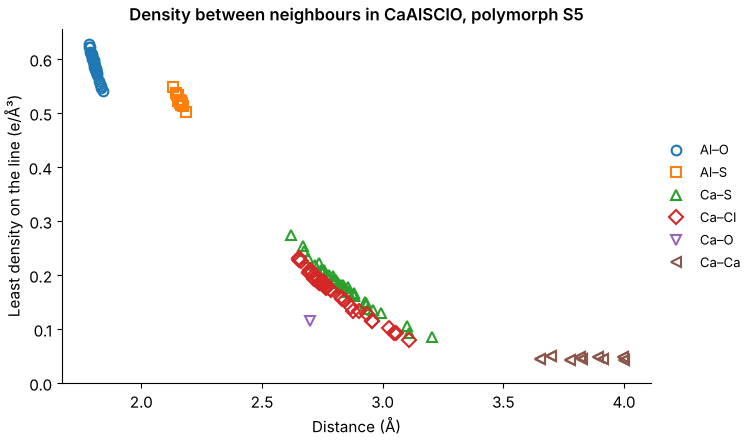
The least electron density on the straight line between each pair of neighbours, against their distance.

This is the density in e/Å³ along the densest contact of each pair of elements, against the share of the way from the first atom to the second.

| Share | Al–O, 1.78 Å | Al–S, 2.13 Å | Ca–S, 2.62 Å | Ca–Cl, 2.65 Å | Ca–O, 2.70 Å | Ca–Ca, 3.70 Å |
| --- | --- | --- | --- | --- | --- | --- |
| 0.15 | 26 | 15.8 | 6.21 | 6.12 | 6.08 | 3.81 |
| 0.20 | 10.9 | 5.32 | 4.29 | 4.18 | 4.11 | 1.53 |
| 0.25 | 4.36 | 1.84 | 2.42 | 2.31 | 2.21 | 0.521 |
| 0.30 | 1.82 | 0.817 | 1.21 | 1.13 | 1.05 | 0.182 |
| 0.35 | 0.912 | 0.567 | 0.605 | 0.549 | 0.48 | 0.0827 |
| 0.40 | 0.648 | 0.558 | 0.349 | 0.304 | 0.229 | 0.0565 |
| 0.45 | 0.648 | 0.63 | 0.276 | 0.233 | 0.134 | 0.0505 |
| 0.50 | 0.782 | 0.741 | 0.299 | 0.257 | 0.117 | 0.0494 |
| 0.55 | 1.03 | 0.88 | 0.388 | 0.351 | 0.149 | 0.0501 |
| 0.60 | 1.42 | 1.04 | 0.539 | 0.521 | 0.233 | 0.0557 |
| 0.65 | 1.99 | 1.21 | 0.753 | 0.792 | 0.398 | 0.0816 |
| 0.70 | 2.82 | 1.38 | 1.02 | 1.18 | 0.721 | 0.18 |
| 0.75 | 3.98 | 1.68 | 1.29 | 1.67 | 1.36 | 0.518 |
| 0.80 | 5.47 | 3.32 | 1.7 | 2.14 | 2.56 | 1.52 |
| 0.85 | 7.44 | 12.8 | 4.73 | 4.13 | 4.63 | 3.79 |

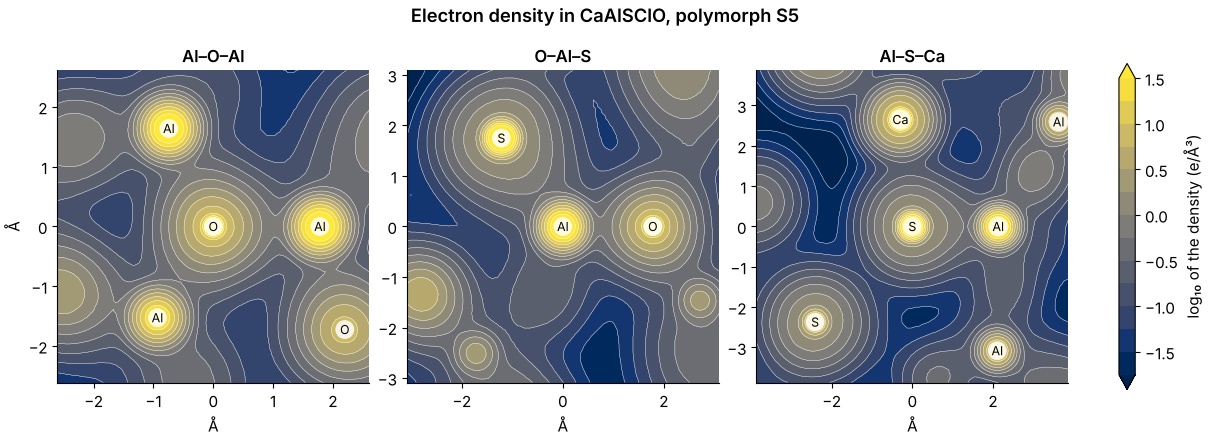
The density of all electrons in planes through Al–O–Al, O–Al–S and Al–S–Ca, with contours a quarter of a decade apart. Atoms within 0.35 Å of a plane are labelled.

The electron localisation function, ELF, is near 1 where electrons pair, 0.5 in a uniform gas, and near 0 between closed shells. It was found from the smooth valence orbitals on a grid of 48×70×96 points, so it is only qualitative near a nucleus, and means nothing inside the cores. These are its values along the same lines.

| Share | Al–O | Al–S | Ca–S | Ca–Cl | Ca–O | Ca–Ca |
| --- | --- | --- | --- | --- | --- | --- |
| 0.25 | 0.19 | 0.51 | 0.85 | 0.85 | 0.87 | 0.57 |
| 0.30 | 0.40 | 0.70 | 0.74 | 0.76 | 0.83 | 0.13 |
| 0.35 | 0.59 | 0.81 | 0.43 | 0.43 | 0.55 | 0.03 |
| 0.40 | 0.71 | 0.86 | 0.15 | 0.13 | 0.20 | 0.02 |
| 0.45 | 0.78 | 0.88 | 0.12 | 0.09 | 0.04 | 0.03 |
| 0.50 | 0.82 | 0.89 | 0.33 | 0.24 | 0.04 | 0.03 |
| 0.55 | 0.85 | 0.88 | 0.67 | 0.60 | 0.18 | 0.03 |
| 0.60 | 0.86 | 0.87 | 0.85 | 0.81 | 0.48 | 0.02 |
| 0.65 | 0.86 | 0.84 | 0.89 | 0.87 | 0.73 | 0.03 |
| 0.70 | 0.85 | 0.79 | 0.89 | 0.88 | 0.82 | 0.14 |
| 0.75 | 0.81 | 0.67 | 0.86 | 0.87 | 0.86 | 0.58 |

| Pair | Mean ELF where the density is least |
| --- | --- |
| Al–O | 0.74 |
| Al–S | 0.86 |
| Ca–S | 0.10 |
| Ca–Cl | 0.07 |
| Ca–O | 0.03 |
| Ca–Ca | 0.04 |

Only the outer shell of Al counts in this ELF, which raises it beside that element even where a bond is ionic. A high value there doesn't show covalent bonding.

Its maxima above 0.6 that lie over 0.45 Å from every nucleus mark bonding pairs, lone pairs, or the closed outer shell of an anion or a cation. One this close to a heavy atom can lie inside its core. In a void with almost no density the function is unreliable. Those over 0.5 Å beyond the nearest atom's covalent radius aren't listed. This is the highest beside each site.

| Nearest site | ELF | Fractional position | Distance (Å) | Next nearest | Its distance (Å) |
| --- | --- | --- | --- | --- | --- |
| S5 | 0.91 | 0.229 0.000 0.188 | 0.90 | Ca8 | 2.00 |
| S2 | 0.91 | 0.833 0.043 0.802 | 0.90 | Ca7 | 2.15 |
| S10 | 0.91 | 0.542 0.600 0.792 | 0.86 | Ca9 | 1.94 |
| S1 | 0.91 | 0.708 0.614 0.229 | 0.84 | Ca12 | 1.97 |
| S4 | 0.91 | 0.188 0.729 0.781 | 0.90 | Ca5 | 2.29 |
| S11 | 0.91 | 0.375 0.600 0.219 | 0.86 | Ca12 | 1.99 |
| S8 | 0.91 | 0.479 0.043 0.781 | 0.92 | Ca7 | 1.93 |
| S7 | 0.91 | 0.792 0.414 0.125 | 0.88 | O5 | 2.50 |
| Al7 | 0.91 | 0.417 0.929 0.875 | 1.05 | S8 | 1.10 |
| S6 | 0.91 | 0.354 0.271 0.760 | 0.92 | Ca7 | 2.08 |
| S3 | 0.91 | 0.750 0.886 0.208 | 0.88 | Ca2 | 2.01 |
| S12 | 0.91 | 0.771 0.257 0.771 | 0.90 | Ca7 | 1.94 |
| S9 | 0.91 | 0.542 0.257 0.208 | 0.90 | Ca6 | 2.06 |
| Al9 | 0.90 | 0.646 0.571 0.885 | 1.07 | S10 | 1.08 |
| Al10 | 0.90 | 0.750 0.657 0.125 | 1.06 | S1 | 1.11 |
| Al12 | 0.90 | 0.646 0.957 0.115 | 1.07 | S3 | 1.11 |
| Cl12 | 0.90 | 0.479 0.814 0.562 | 0.83 | Ca5 | 3.21 |
| Cl6 | 0.90 | 0.021 0.829 0.562 | 0.81 | Cl8 | 2.96 |
| Al8 | 0.90 | 0.312 0.629 0.115 | 1.06 | S11 | 1.11 |
| Cl7 | 0.90 | 0.521 0.443 0.552 | 0.77 | Ca9 | 3.11 |
| Cl5 | 0.90 | 0.708 0.729 0.417 | 0.78 | Cl3 | 3.11 |
| Al6 | 0.90 | 0.396 0.314 0.125 | 1.08 | S9 | 1.09 |
| Cl1 | 0.90 | 0.271 0.743 0.427 | 0.85 | Ca12 | 3.08 |
| Al2 | 0.90 | 0.083 0.014 0.104 | 1.02 | S5 | 1.13 |
| Al1 | 0.90 | 0.958 0.900 0.875 | 1.04 | S2 | 1.13 |
| Al5 | 0.90 | 0.312 0.243 0.875 | 1.04 | S6 | 1.13 |
| Al3 | 0.90 | 0.104 0.629 0.875 | 1.08 | S4 | 1.13 |
| Cl8 | 0.90 | 0.083 0.614 0.583 | 0.74 | Ca3 | 2.94 |
| Cl2 | 0.89 | 0.854 0.371 0.354 | 0.78 | Ca10 | 2.34 |
| Cl10 | 0.89 | 0.438 0.086 0.594 | 0.76 | Ca5 | 2.74 |
| Cl9 | 0.89 | 0.083 0.200 0.333 | 0.78 | Ca10 | 2.27 |
| Cl3 | 0.89 | 0.667 0.943 0.417 | 0.80 | Ca8 | 2.93 |
| Cl4 | 0.89 | 0.083 0.129 0.625 | 0.76 | Ca5 | 2.16 |
| Cl11 | 0.89 | 0.292 0.371 0.427 | 0.76 | Ca3 | 2.97 |
| Al4 | 0.89 | 0.958 0.314 0.094 | 1.04 | S7 | 1.10 |
| Ca6 | 0.88 | 0.771 0.143 0.198 | 0.59 | S3 | 2.57 |
| Ca2 | 0.88 | 0.000 0.786 0.219 | 0.59 | S5 | 2.56 |
| Ca12 | 0.88 | 0.500 0.643 0.292 | 0.62 | Cl1 | 2.54 |
| Ca5 | 0.87 | 0.229 0.871 0.719 | 0.65 | S4 | 2.53 |
| Ca7 | 0.87 | 0.688 0.171 0.708 | 0.64 | S2 | 2.62 |
| Ca10 | 0.87 | 0.125 0.429 0.219 | 0.61 | S7 | 2.60 |
| Ca11 | 0.87 | 0.938 0.471 0.812 | 0.57 | O10 | 2.17 |
| Ca3 | 0.87 | 0.896 0.429 0.490 | 0.61 | Cl2 | 2.27 |
| O10 | 0.87 | 0.958 0.400 0.979 | 0.66 | Al4 | 1.18 |
| Ca1 | 0.87 | 0.729 0.900 0.708 | 0.62 | Cl10 | 2.53 |
| Ca9 | 0.87 | 0.500 0.557 0.698 | 0.60 | Cl12 | 2.47 |
| Ca8 | 0.87 | 0.375 0.057 0.271 | 0.61 | S9 | 2.38 |
| Ca4 | 0.87 | 0.771 0.157 0.458 | 0.62 | Cl2 | 2.28 |
| O9 | 0.87 | 0.938 0.900 0.990 | 0.65 | Al1 | 1.17 |
| O4 | 0.87 | 0.958 0.129 0.010 | 0.65 | Al2 | 1.16 |
| O12 | 0.87 | 0.625 0.786 0.031 | 0.66 | Al10 | 1.18 |
| O7 | 0.87 | 0.292 0.986 0.958 | 0.66 | Al7 | 1.16 |
| O6 | 0.87 | 0.604 0.057 0.000 | 0.69 | Al12 | 1.13 |
| O2 | 0.87 | 0.271 0.729 0.000 | 0.66 | Al8 | 1.15 |
| O11 | 0.87 | 0.625 0.314 0.969 | 0.69 | Al11 | 1.13 |
| O3 | 0.87 | 0.854 0.686 0.010 | 0.63 | Al10 | 1.19 |
| O1 | 0.87 | 0.292 0.229 0.990 | 0.68 | Al5 | 1.14 |
| O8 | 0.87 | 0.312 0.457 0.021 | 0.68 | Al6 | 1.18 |
| O5 | 0.87 | 0.625 0.629 0.042 | 0.68 | Al10 | 1.13 |

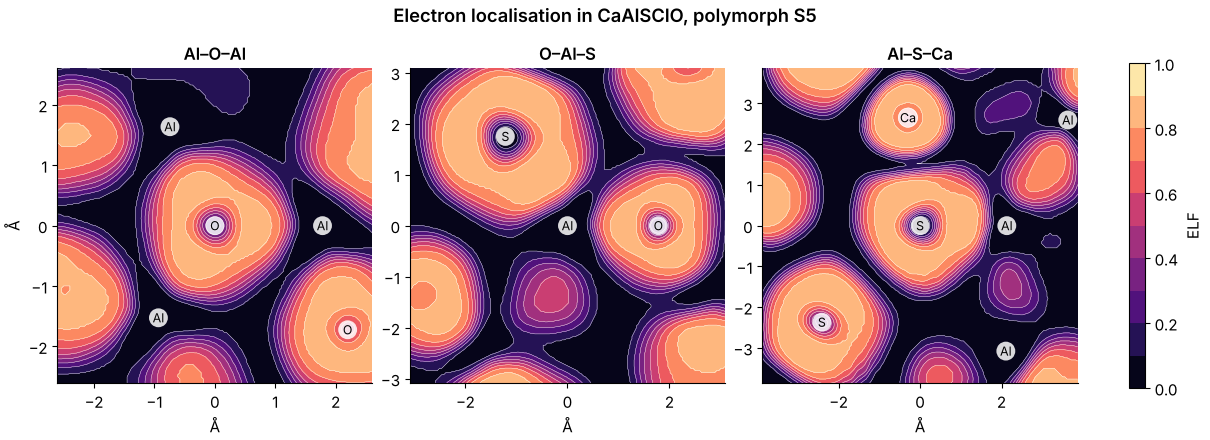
The electron localisation function of the valence electrons in planes through Al–O–Al, O–Al–S and Al–S–Ca. Atoms within 0.35 Å of a plane are labelled, and values inside their cores mean nothing. Any specks or ragged edges where the density is low are numerical noise.

VASP averages an electron's electrostatic energy in the smooth density over a small sphere round each nucleus. Between atoms of one element, a lower energy tends to bind the core electrons more tightly. It isn't a core level, which also feels exchange and correlation, and the true shape of the atom's own shells inside its sphere. So calculated core levels can split by more or less. These are VASP's values in eV, with the atoms in order of atomic number.

```
 average (electrostatic) potential at core
       1-121.5108       2-121.4954       3-121.5411       4-121.5707       5-121.5376
       6-121.6092       7-121.5384       8-121.5739       9-121.5624      10-121.6189
      11-121.5366      12-121.5173      13 -79.5286      14 -79.4371      15 -79.5896
      16 -79.3248      17 -79.4291      18 -79.4522      19 -79.3918      20 -79.5159
      21 -79.5319      22 -79.4686      23 -79.3615      24 -79.5315      25-139.1072
      26-139.1579      27-139.3458      28-139.4676      29-139.3901      30-139.2723
      31-139.1087      32-139.1859      33-139.2174      34-139.1284      35-139.3004
      36-139.1322      37-149.3016      38-149.8915      39-149.5611      40-149.6497
      41-149.3486      42-149.4211      43-149.3192      44-149.3255      45-149.8591
      46-149.5783      47-149.4547      48-148.9811      49 -99.5431      50 -99.5891
      51 -99.9780      52 -99.8175      53 -99.7448      54 -99.4598      55 -99.5940
      56 -99.7053      57 -99.7943      58 -99.6997      59 -99.1888      60 -99.8493
```

| Site | Energy at the core (eV) | Below the element's mean (eV) | Madelung potential of the Bader charges (V) | Of the nominal charges (V) |
| --- | --- | --- | --- | --- |
| Ca1 | -99.543 | -0.12 | -13.66 | -17.95 |
| Ca2 | -99.589 | -0.07 | -13.93 | -18.28 |
| Ca3 | -99.978 | +0.31 | -15.32 | -19.12 |
| Ca4 | -99.817 | +0.15 | -14.99 | -18.82 |
| Ca5 | -99.745 | +0.08 | -14.85 | -19.18 |
| Ca6 | -99.460 | -0.20 | -12.93 | -17.08 |
| Ca7 | -99.594 | -0.07 | -14.43 | -18.85 |
| Ca8 | -99.705 | +0.04 | -14.95 | -19.31 |
| Ca9 | -99.794 | +0.13 | -14.41 | -18.56 |
| Ca10 | -99.700 | +0.04 | -14.07 | -18.33 |
| Ca11 | -99.189 | -0.47 | -12.63 | -16.65 |
| Ca12 | -99.849 | +0.19 | -15.06 | -19.33 |
| Al1 | -79.529 | +0.07 | -23.13 | -27.67 |
| Al2 | -79.437 | -0.03 | -23.12 | -27.46 |
| Al3 | -79.590 | +0.13 | -22.56 | -26.69 |
| Al4 | -79.325 | -0.14 | -22.19 | -26.33 |
| Al5 | -79.429 | -0.03 | -23.05 | -27.40 |
| Al6 | -79.452 | -0.01 | -22.87 | -27.19 |
| Al7 | -79.392 | -0.07 | -23.61 | -28.28 |
| Al8 | -79.516 | +0.05 | -23.35 | -27.88 |
| Al9 | -79.532 | +0.07 | -22.74 | -26.94 |
| Al10 | -79.469 | +0.01 | -23.57 | -28.34 |
| Al11 | -79.362 | -0.10 | -22.83 | -27.12 |
| Al12 | -79.531 | +0.07 | -23.17 | -27.65 |
| S1 | -139.107 | -0.13 | +14.16 | +18.26 |
| S2 | -139.158 | -0.08 | +14.39 | +18.67 |
| S3 | -139.346 | +0.11 | +15.14 | +19.62 |
| S4 | -139.468 | +0.23 | +15.02 | +19.56 |
| S5 | -139.390 | +0.16 | +15.71 | +20.44 |
| S6 | -139.272 | +0.04 | +14.66 | +19.19 |
| S7 | -139.109 | -0.13 | +15.54 | +20.50 |
| S8 | -139.186 | -0.05 | +14.63 | +18.96 |
| S9 | -139.217 | -0.02 | +14.41 | +18.71 |
| S10 | -139.128 | -0.11 | +15.36 | +20.16 |
| S11 | -139.300 | +0.07 | +14.84 | +19.09 |
| S12 | -139.132 | -0.10 | +14.90 | +19.58 |
| Cl1 | -149.302 | -0.17 | +4.08 | +4.90 |
| Cl2 | -149.892 | +0.42 | +5.68 | +6.83 |
| Cl3 | -149.561 | +0.09 | +4.44 | +5.53 |
| Cl4 | -149.650 | +0.18 | +5.11 | +6.13 |
| Cl5 | -149.349 | -0.13 | +4.23 | +5.09 |
| Cl6 | -149.421 | -0.05 | +4.40 | +5.52 |
| Cl7 | -149.319 | -0.16 | +4.36 | +5.23 |
| Cl8 | -149.326 | -0.15 | +4.02 | +4.98 |
| Cl9 | -149.859 | +0.38 | +5.73 | +6.97 |
| Cl10 | -149.578 | +0.10 | +4.74 | +5.82 |
| Cl11 | -149.455 | -0.02 | +4.62 | +5.50 |
| Cl12 | -148.981 | -0.49 | +3.44 | +4.11 |
| O1 | -121.511 | -0.04 | +29.11 | +36.17 |
| O2 | -121.495 | -0.06 | +28.11 | +34.69 |
| O3 | -121.541 | -0.01 | +28.51 | +35.22 |
| O4 | -121.571 | +0.02 | +29.24 | +36.32 |
| O5 | -121.538 | -0.01 | +28.17 | +34.69 |
| O6 | -121.609 | +0.06 | +28.75 | +35.59 |
| O7 | -121.538 | -0.01 | +28.32 | +35.06 |
| O8 | -121.574 | +0.02 | +28.60 | +35.44 |
| O9 | -121.562 | +0.01 | +28.47 | +35.15 |
| O10 | -121.619 | +0.07 | +29.01 | +35.95 |
| O11 | -121.537 | -0.01 | +28.88 | +35.82 |
| O12 | -121.517 | -0.03 | +28.04 | +34.63 |

The Madelung potentials are Ewald sums over point charges at the other nuclei. A higher one binds electrons more tightly, but it leaves out the atom's own charge and the shapes of its neighbours, so it need not follow small shifts. Their energy, E = ½ Σ qV, is -15.28 eV per atom with the Bader charges and -23.43 with the nominal ones.

## Thermal expansion and heat capacity of polymorph S5

The phonons here are calculated in the learned interatomic potential that was used for the structure search.

A harmonic crystal doesn't expand. A real one does because its frequencies change with strain, so that straining it can lower the phonons' free energy at the cost of some elastic energy. Two routes are taken. The first expands to first order about the static structure, which gives every direction. The second finds the least of the free energy over several volumes, which also gives the bulk modulus against temperature, but it keeps the static shape of the cell at each volume. Neither includes the change of frequency that the phonons' own amplitudes bring.

### Polymorph S5

The structure (P1, 60 atoms) was taken from DFT and relaxed again in the learned potential, since phonons need a structure at rest in the forces that are used. Its volume went from 20.721 to 20.800 Å³ per atom, a change of 0.4%, and the furthest that an atom moved within the cell was 0.069 Å. The conventional cell is then a = 7.401, b = 11.364 and c = 16.158 Å, with α = 70.2°, β = 86.1° and γ = 77.5°.

The force constants come from moving each of the 60 atoms of the primitive cell by ±0.02 Å along three axes, in a supercell of 300 atoms whose shortest repeat is 18.2 Å. On a mesh of 10×6×4 wave vectors, which avoids Γ, the frequencies reach 24.22 THz and average 9.10 THz. The lowest is 0.22 THz, so none is imaginary.

The mesh's modes are spread as follows, per atom of the crystal. Each mode is divided among the elements by their shares of its kinetic energy.

| Frequency (THz) | All | O | Al | S | Cl | Ca |
| --- | --- | --- | --- | --- | --- | --- |
| 0.00 to 0.81 | 0.0072 | 0.0006 | 0.0010 | 0.0014 | 0.0022 | 0.0021 |
| 0.81 to 1.61 | 0.0667 | 0.0023 | 0.0040 | 0.0094 | 0.0309 | 0.0201 |
| 1.61 to 2.42 | 0.1532 | 0.0042 | 0.0070 | 0.0268 | 0.0647 | 0.0506 |
| 2.42 to 3.23 | 0.2244 | 0.0064 | 0.0105 | 0.0381 | 0.0898 | 0.0797 |
| 3.23 to 4.04 | 0.2181 | 0.0090 | 0.0146 | 0.0448 | 0.0860 | 0.0637 |
| 4.04 to 4.84 | 0.2256 | 0.0123 | 0.0206 | 0.0559 | 0.0832 | 0.0536 |
| 4.84 to 5.65 | 0.2229 | 0.0143 | 0.0251 | 0.0664 | 0.0678 | 0.0492 |
| 5.65 to 6.46 | 0.2161 | 0.0145 | 0.0254 | 0.0642 | 0.0584 | 0.0536 |
| 6.46 to 7.27 | 0.2306 | 0.0214 | 0.0309 | 0.0524 | 0.0546 | 0.0712 |
| 7.27 to 8.07 | 0.2085 | 0.0227 | 0.0267 | 0.0536 | 0.0357 | 0.0697 |
| 8.07 to 8.88 | 0.1539 | 0.0254 | 0.0255 | 0.0348 | 0.0200 | 0.0482 |
| 8.88 to 9.69 | 0.1083 | 0.0323 | 0.0230 | 0.0221 | 0.0056 | 0.0254 |
| 9.69 to 10.50 | 0.0697 | 0.0348 | 0.0186 | 0.0122 | 0.0004 | 0.0037 |
| 10.50 to 11.30 | 0.0807 | 0.0304 | 0.0219 | 0.0221 | 0.0002 | 0.0061 |
| 11.30 to 12.11 | 0.0553 | 0.0220 | 0.0174 | 0.0145 | 0.0001 | 0.0014 |
| 12.11 to 12.92 | 0.0383 | 0.0127 | 0.0134 | 0.0117 | 0.0000 | 0.0005 |
| 12.92 to 13.73 | 0.0261 | 0.0051 | 0.0133 | 0.0075 | 0.0000 | 0.0001 |
| 13.73 to 14.53 | 0.0340 | 0.0054 | 0.0195 | 0.0090 | 0.0000 | 0.0001 |
| 14.53 to 15.34 | 0.0488 | 0.0072 | 0.0298 | 0.0116 | 0.0001 | 0.0002 |
| 15.34 to 16.15 | 0.0306 | 0.0030 | 0.0200 | 0.0074 | 0.0000 | 0.0001 |
| 16.15 to 16.96 | 0.0767 | 0.0051 | 0.0586 | 0.0128 | 0.0000 | 0.0001 |
| 16.96 to 17.76 | 0.0811 | 0.0072 | 0.0592 | 0.0145 | 0.0001 | 0.0001 |
| 17.76 to 18.57 | 0.0233 | 0.0031 | 0.0156 | 0.0045 | 0.0000 | 0.0000 |
| 18.57 to 19.38 | 0.0167 | 0.0117 | 0.0046 | 0.0003 | 0.0000 | 0.0000 |
| 19.38 to 20.18 | 0.0628 | 0.0457 | 0.0167 | 0.0004 | 0.0000 | 0.0000 |
| 20.18 to 20.99 | 0.0856 | 0.0633 | 0.0218 | 0.0004 | 0.0000 | 0.0000 |
| 20.99 to 21.80 | 0.0522 | 0.0398 | 0.0121 | 0.0002 | 0.0000 | 0.0000 |
| 21.80 to 22.61 | 0.0561 | 0.0448 | 0.0110 | 0.0002 | 0.0000 | 0.0001 |
| 22.61 to 23.41 | 0.0794 | 0.0597 | 0.0192 | 0.0004 | 0.0000 | 0.0001 |
| 23.41 to 24.22 | 0.0472 | 0.0339 | 0.0129 | 0.0003 | 0.0000 | 0.0001 |

#### Heat capacity and entropy

With x = hν/kT, a mode adds k·x²eˣ/(eˣ − 1)² to the heat capacity, k[x/(eˣ − 1) − ln(1 − e⁻ˣ)] to the entropy, and hν/2 + kT ln(1 − e⁻ˣ) to the free energy. These are averaged over the mesh, and given per atom. The mean square frequency is 122.81 THz², which corresponds to a Debye temperature of (h/k)·√(5⟨ν²⟩/3) = 687 K.

| T (K) | Free energy (meV) | Energy (meV) | Entropy (k) | Cv (k) | Cv (J/(g K)) |
| --- | --- | --- | --- | --- | --- |
| 0 | 56.44 | 56.44 | 0.0000 | 0.0000 | 0.0000 |
| 30 | 56.38 | 56.60 | 0.0850 | 0.2102 | 0.0580 |
| 40 | 56.27 | 56.84 | 0.1666 | 0.3673 | 0.1014 |
| 50 | 56.08 | 57.23 | 0.2665 | 0.5351 | 0.1478 |
| 75 | 55.20 | 58.83 | 0.5614 | 0.9382 | 0.2590 |
| 100 | 53.65 | 61.22 | 0.8789 | 1.2718 | 0.3512 |
| 125 | 51.42 | 64.26 | 1.1921 | 1.5354 | 0.4239 |
| 150 | 48.52 | 67.80 | 1.4914 | 1.7463 | 0.4822 |
| 200 | 40.89 | 76.05 | 2.0398 | 2.0617 | 0.5692 |
| 250 | 31.04 | 85.43 | 2.5250 | 2.2827 | 0.6303 |
| 300 | 19.21 | 95.63 | 2.9559 | 2.4408 | 0.6739 |
| 350 | 5.63 | 106.40 | 3.3413 | 2.5558 | 0.7056 |
| 400 | −9.53 | 117.61 | 3.6884 | 2.6407 | 0.7291 |
| 450 | −26.11 | 129.13 | 4.0033 | 2.7046 | 0.7468 |
| 500 | −43.98 | 140.89 | 4.2909 | 2.7536 | 0.7603 |
| 600 | −83.21 | 164.94 | 4.7994 | 2.8219 | 0.7791 |
| 700 | −126.50 | 189.46 | 5.2379 | 2.8658 | 0.7913 |
| 800 | −173.33 | 214.29 | 5.6227 | 2.8956 | 0.7995 |
| 900 | −223.28 | 239.34 | 5.9650 | 2.9165 | 0.8053 |
| 1000 | −276.04 | 264.54 | 6.2731 | 2.9318 | 0.8095 |

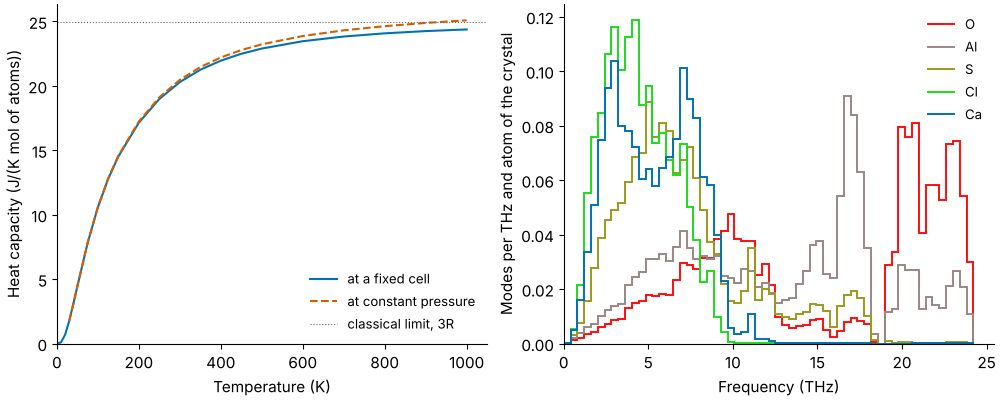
The lattice's heat capacity in S5 (left), and the density of the phonons from which it comes, divided among the elements by their shares of each mode's kinetic energy (right).

#### Stiffness

The cell was strained by ±0.6% in each of the six Voigt directions, with shears as engineering strains, and its atoms were relaxed each time. x, y and z are the Cartesian axes in which the conventional cell's unit vectors are a = (1.000, 0.000, 0.000), b = (0.217, 0.976, 0.000), c = (0.068, 0.332, 0.941). Stresses are in GPa, and positive in tension.

| Strain | xx | yy | zz | yz | xz | xy | Energy (meV/atom) | Largest shift (Å) |
| --- | --- | --- | --- | --- | --- | --- | --- | --- |
| +xx | 0.537 | 0.140 | 0.082 | −0.008 | 0.026 | 0.031 | 0.210 | 0.041 |
| −xx | −0.548 | −0.145 | −0.084 | 0.009 | −0.030 | −0.032 | 0.213 | 0.044 |
| +yy | 0.141 | 0.581 | 0.105 | 0.005 | −0.005 | 0.007 | 0.223 | 0.028 |
| −yy | −0.144 | −0.592 | −0.108 | −0.003 | 0.004 | −0.009 | 0.230 | 0.028 |
| +zz | 0.081 | 0.104 | 0.280 | −0.001 | −0.010 | −0.002 | 0.110 | 0.041 |
| −zz | −0.085 | −0.109 | −0.287 | 0.002 | 0.012 | 0.001 | 0.112 | 0.040 |
| +yz | −0.008 | 0.004 | −0.003 | 0.080 | 0.014 | 0.001 | 0.031 | 0.020 |
| −yz | 0.009 | −0.004 | 0.000 | −0.078 | −0.015 | −0.002 | 0.030 | 0.021 |
| +xz | 0.029 | −0.005 | −0.011 | 0.015 | 0.066 | 0.002 | 0.026 | 0.040 |
| −xz | −0.027 | 0.004 | 0.010 | −0.014 | −0.069 | −0.003 | 0.027 | 0.035 |
| +xy | 0.031 | 0.008 | −0.002 | 0.001 | 0.003 | 0.176 | 0.068 | 0.014 |
| −xy | −0.033 | −0.008 | 0.000 | −0.001 | −0.002 | −0.174 | 0.068 | 0.013 |

Each column of the stiffness is the difference between two such stresses over 0.012. So C₁₁ = (0.537 − (−0.548))/0.012 = 90.5 GPa. Making the matrix symmetric and giving it the relaxed structure's symmetry changes no entry by more than 0.1 GPa.

| C (GPa) | xx | yy | zz | yz | xz | xy |
| --- | --- | --- | --- | --- | --- | --- |
| xx | 90.5 | 23.8 | 13.8 | −1.4 | 4.7 | 5.3 |
| yy | 23.8 | 97.8 | 17.7 | 0.7 | −0.8 | 1.3 |
| zz | 13.8 | 17.7 | 47.2 | −0.2 | −1.8 | −0.2 |
| yz | −1.4 | 0.7 | −0.2 | 13.1 | 2.4 | 0.2 |
| xz | 4.7 | −0.8 | −1.8 | 2.4 | 11.2 | 0.4 |
| xy | 5.3 | 1.3 | −0.2 | 0.2 | 0.4 | 29.2 |

Its least eigenvalue is 9.1 GPa, so it resists every strain. Its inverse is the compliance S, and one over the sum of S's upper left nine entries is the static bulk modulus under even pressure, 33.8 GPa.

#### Grüneisen parameters

The force constants were calculated again in each of the twelve strained cells. A mode with eigenvector e and angular frequency ω then has γᵢ = −⟨e|∂D/∂εᵢ|e⟩/(2ω²) = −∂ln ω/∂εᵢ, where D is the dynamical matrix, and its volume parameter is the mean of γ along x, y and z. The optical modes at Γ are these. Modes within 0.005 THz share their mean. No separate long-range electric term is added to the phonons, so the splitting of longitudinal from transverse optical modes is missing at Γ and rough near it.

| Mode | THz | Mostly | γ xx | γ yy | γ zz | γ volume |
| --- | --- | --- | --- | --- | --- | --- |
| 4 | 1.04 | Cl 49% | −2.91 | 2.30 | 0.99 | 0.13 |
| 5 | 1.29 | Cl 64% | 0.58 | −0.95 | −1.07 | −0.48 |
| 6 | 1.36 | Ca 35% | 2.07 | 0.43 | 1.50 | 1.33 |
| 7 | 1.49 | Cl 37% | 2.66 | 0.64 | 2.09 | 1.80 |
| 8 | 1.64 | Cl 43% | 1.55 | 0.28 | 1.72 | 1.18 |
| 9 | 1.79 | Cl 44% | 0.78 | 1.01 | 0.84 | 0.88 |
| 10 | 1.86 | Cl 34% | 1.04 | −0.27 | 1.04 | 0.60 |
| 11 | 1.98 | Cl 35% | 2.71 | 2.27 | 2.17 | 2.38 |
| 12 | 2.05 | Cl 51% | −0.92 | 1.23 | 0.89 | 0.40 |
| 13 | 2.21 | Ca 39% | 1.46 | 1.25 | 0.75 | 1.15 |
| 14 | 2.22 | Cl 46% | 0.75 | −0.77 | 1.47 | 0.48 |
| 15 | 2.33 | Ca 43% | 1.07 | 1.05 | 1.03 | 1.05 |
| 16 | 2.46 | Cl 33% | 0.83 | 0.23 | 1.11 | 0.72 |
| 17 | 2.59 | Cl 36% | 0.16 | 0.61 | 0.89 | 0.55 |
| 18 | 2.62 | Cl 42% | 0.42 | 0.78 | 0.76 | 0.65 |
| 19 | 2.75 | Cl 62% | 1.73 | 2.25 | 1.70 | 1.89 |
| 20 | 2.81 | Ca 41% | 0.99 | 0.83 | 0.85 | 0.89 |
| 21 | 2.83 | Cl 46% | 1.00 | 1.61 | 1.76 | 1.46 |
| 22 | 2.88 | Cl 44% | 2.63 | 0.69 | 2.62 | 1.98 |
| 23 | 2.90 | Ca 40% | −0.06 | 0.50 | 0.95 | 0.46 |
| 24 | 2.98 | Ca 56% | 1.08 | 0.84 | 0.71 | 0.88 |
| 25 | 3.04 | Ca 37% | 0.36 | 1.15 | 0.93 | 0.81 |
| 26 | 3.09 | Cl 50% | 0.40 | 0.79 | 1.59 | 0.92 |
| 27 | 3.09 | Cl 43% | 0.40 | 0.79 | 1.59 | 0.92 |
| 28 | 3.13 | Cl 52% | −0.81 | 1.09 | −0.06 | 0.07 |
| 29 | 3.26 | Cl 43% | 0.53 | 0.97 | 1.19 | 0.90 |
| 30 | 3.36 | Cl 40% | 0.21 | 0.70 | 0.03 | 0.31 |
| 31 | 3.44 | Cl 49% | −0.80 | 0.85 | 0.40 | 0.15 |
| 32 | 3.49 | Cl 56% | 1.33 | 0.52 | 0.60 | 0.82 |
| 33 | 3.55 | Cl 37% | 0.77 | 0.69 | 0.41 | 0.62 |
| 34 | 3.63 | Cl 42% | 0.49 | 1.43 | 0.75 | 0.89 |
| 35 | 3.69 | Cl 39% | 0.55 | 1.12 | 0.55 | 0.74 |
| 36 | 3.78 | Cl 52% | 1.48 | 0.83 | 0.59 | 0.97 |
| 37 | 3.83 | Cl 39% | 0.49 | 0.68 | 0.54 | 0.57 |
| 38 | 3.85 | Cl 46% | 0.96 | 1.30 | 0.78 | 1.01 |
| 39 | 3.91 | S 32% | 0.69 | 0.76 | 0.51 | 0.65 |
| 40 | 3.94 | Cl 53% | 1.35 | 0.91 | 0.86 | 1.04 |
| 41 | 4.04 | Cl 40% | 1.35 | 0.89 | 0.74 | 0.99 |
| 42 | 4.08 | Cl 61% | 0.56 | 1.18 | 0.79 | 0.84 |
| 43 | 4.10 | Cl 37% | 0.08 | 1.21 | 0.29 | 0.53 |
| 44 | 4.18 | Cl 43% | 0.97 | 1.22 | 1.11 | 1.10 |
| 45 | 4.22 | Cl 39% | 0.79 | 0.91 | 0.71 | 0.80 |
| 46 | 4.28 | Cl 41% | 1.12 | 0.77 | 0.73 | 0.87 |
| 47 | 4.36 | Cl 50% | 1.17 | 0.84 | 0.89 | 0.97 |
| 48 | 4.42 | Ca 33% | 1.08 | 1.16 | 0.71 | 0.98 |
| 49 | 4.56 | Cl 35% | 0.68 | 1.41 | 0.84 | 0.98 |
| 50 | 4.62 | Cl 32% | 0.85 | 0.91 | 0.57 | 0.77 |
| 51 | 4.65 | Ca 30% | 0.57 | 0.92 | 0.73 | 0.74 |
| 52 | 4.74 | S 40% | 0.78 | 1.23 | 0.67 | 0.89 |
| 53 | 4.82 | Ca 32% | 0.87 | 1.42 | 0.52 | 0.93 |
| 54 | 4.85 | S 34% | 0.81 | 0.70 | 0.57 | 0.70 |
| 55 | 4.87 | Cl 38% | 0.71 | 1.11 | 0.48 | 0.77 |
| 56 | 4.94 | S 33% | 0.59 | 0.94 | 0.51 | 0.68 |
| 57 | 5.02 | Cl 38% | 0.88 | 0.95 | 0.48 | 0.77 |
| 58 | 5.05 | S 29% | 0.58 | 0.54 | 0.29 | 0.47 |
| 59 | 5.10 | S 32% | 0.51 | 0.73 | 0.52 | 0.59 |
| 60 | 5.15 | Cl 55% | 1.09 | 1.37 | 0.86 | 1.11 |
| 61 | 5.24 | Cl 30% | 0.66 | 1.26 | 0.69 | 0.87 |
| 62 | 5.27 | S 37% | 0.81 | 0.77 | 0.57 | 0.72 |
| 63 | 5.33 | Ca 33% | 1.01 | 1.13 | 0.84 | 0.99 |
| 64 | 5.41 | S 32% | 0.53 | 0.83 | 0.28 | 0.54 |
| 65 | 5.46 | S 26% | 0.17 | 0.67 | 0.58 | 0.47 |
| 66 | 5.53 | Cl 35% | 0.82 | 1.01 | 0.63 | 0.82 |
| 67 | 5.59 | Cl 44% | 1.03 | 1.28 | 0.75 | 1.02 |
| 68 | 5.66 | S 30% | 0.57 | 1.13 | 0.76 | 0.82 |
| 69 | 5.72 | S 39% | 0.97 | 0.84 | 0.65 | 0.82 |
| 70 | 5.83 | S 30% | 0.71 | 1.12 | 0.87 | 0.90 |
| 71 | 5.86 | S 40% | 0.72 | 0.95 | 0.55 | 0.74 |
| 72 | 5.91 | S 32% | 0.80 | 0.81 | 0.54 | 0.72 |
| 73 | 5.97 | Cl 44% | 0.90 | 0.87 | 0.99 | 0.92 |
| 74 | 5.99 | Cl 41% | 0.72 | 0.85 | 0.94 | 0.83 |
| 75 | 6.05 | Ca 30% | 0.81 | 1.36 | 0.51 | 0.89 |
| 76 | 6.17 | S 38% | 1.02 | 0.45 | 0.53 | 0.66 |
| 77 | 6.22 | S 36% | 0.57 | 0.50 | 0.54 | 0.54 |
| 78 | 6.25 | S 32% | 1.02 | 0.82 | 0.49 | 0.78 |
| 79 | 6.33 | S 43% | 0.37 | 0.56 | 0.30 | 0.41 |
| 80 | 6.35 | Cl 31% | 0.90 | 0.70 | 0.89 | 0.83 |
| 81 | 6.41 | Cl 36% | 0.55 | 0.38 | 0.59 | 0.51 |
| 82 | 6.46 | S 32% | 0.33 | 0.33 | 0.43 | 0.36 |
| 83 | 6.49 | Cl 31% | 0.86 | 0.97 | 0.77 | 0.87 |
| 84 | 6.53 | Ca 34% | 0.62 | 0.60 | 0.87 | 0.70 |
| 85 | 6.63 | Al 29% | 0.75 | 0.29 | 0.56 | 0.53 |
| 86 | 6.78 | Ca 46% | 0.60 | 1.04 | 1.16 | 0.93 |
| 87 | 6.80 | Cl 38% | 0.90 | 1.12 | 1.09 | 1.04 |
| 88 | 6.93 | Ca 38% | 1.23 | 0.85 | 1.23 | 1.10 |
| 89 | 6.96 | Ca 41% | 0.91 | 0.97 | 0.92 | 0.94 |
| 90 | 7.00 | Ca 40% | 1.04 | 0.96 | 1.22 | 1.07 |
| 91 | 7.05 | Ca 34% | 0.47 | 0.85 | 0.60 | 0.64 |
| 92 | 7.18 | Ca 44% | 0.55 | 1.09 | 1.09 | 0.91 |
| 93 | 7.21 | Ca 34% | 1.43 | 1.10 | 1.10 | 1.21 |
| 94 | 7.23 | Ca 28% | 0.29 | 0.33 | 0.42 | 0.35 |
| 95 | 7.28 | S 35% | 0.72 | 1.37 | 0.89 | 0.99 |
| 96 | 7.40 | S 42% | 1.04 | 0.90 | 0.61 | 0.85 |
| 97 | 7.43 | S 38% | 0.76 | 0.93 | 0.75 | 0.81 |
| 98 | 7.47 | Ca 35% | 0.83 | 0.84 | 1.08 | 0.92 |
| 99 | 7.59 | Ca 38% | 0.83 | 1.05 | 1.02 | 0.97 |
| 100 | 7.66 | Ca 38% | 1.18 | 1.07 | 1.02 | 1.09 |
| 101 | 7.70 | Ca 43% | 0.67 | 1.04 | 0.60 | 0.77 |
| 102 | 7.73 | Ca 30% | 0.26 | 0.70 | 0.67 | 0.54 |
| 103 | 7.82 | S 41% | 1.15 | 0.88 | 0.70 | 0.91 |
| 104 | 7.92 | Ca 36% | 1.19 | 1.19 | 1.49 | 1.29 |
| 105 | 7.95 | Ca 35% | 0.37 | 0.62 | 0.72 | 0.57 |
| 106 | 8.04 | Ca 26% | 0.27 | 0.34 | 0.43 | 0.35 |
| 107 | 8.13 | Ca 34% | 0.41 | 0.64 | 0.59 | 0.55 |
| 108 | 8.17 | Ca 28% | 0.33 | 0.71 | 0.70 | 0.58 |
| 109 | 8.30 | S 30% | 0.60 | 0.52 | 0.47 | 0.53 |
| 110 | 8.36 | O 39% | 0.33 | 0.57 | 0.27 | 0.39 |
| 111 | 8.45 | Ca 27% | 0.26 | 0.62 | 0.40 | 0.43 |
| 112 | 8.51 | Ca 41% | 0.62 | 0.88 | 1.04 | 0.85 |
| 113 | 8.61 | Ca 45% | 0.73 | 0.92 | 1.03 | 0.89 |
| 114 | 8.77 | Ca 47% | 0.46 | 1.01 | 1.41 | 0.96 |
| 115 | 8.85 | Ca 29% | 0.50 | 0.71 | 0.69 | 0.64 |
| 116 | 8.91 | Ca 35% | 0.40 | 0.74 | 0.38 | 0.51 |
| 117 | 9.10 | Al 49% | −0.09 | 0.08 | 0.13 | 0.04 |
| 118 | 9.22 | Al 55% | −0.04 | 0.28 | 0.22 | 0.16 |
| 119 | 9.27 | Al 29% | 0.08 | 0.31 | 0.15 | 0.18 |
| 120 | 9.33 | Ca 47% | 0.57 | 1.02 | 0.47 | 0.69 |
| 121 | 9.62 | O 70% | −0.29 | −0.20 | 0.03 | −0.15 |
| 122 | 9.80 | Al 48% | −0.01 | 0.01 | 0.06 | 0.02 |
| 123 | 10.02 | O 59% | −0.18 | 0.07 | 0.01 | −0.03 |
| 124 | 10.04 | O 59% | 0.03 | 0.26 | 0.19 | 0.16 |
| 125 | 10.19 | O 54% | 0.07 | 0.23 | 0.21 | 0.17 |
| 126 | 10.22 | O 46% | 0.20 | 0.14 | 0.05 | 0.13 |
| 127 | 10.30 | O 51% | 0.06 | 0.20 | 0.06 | 0.11 |
| 128 | 10.54 | Al 42% | 0.45 | 0.47 | 0.08 | 0.33 |
| 129 | 10.62 | Al 54% | 0.23 | 0.30 | 0.06 | 0.20 |
| 130 | 11.03 | S 45% | 0.91 | 1.02 | 0.33 | 0.75 |
| 131 | 11.16 | O 49% | 0.21 | 0.21 | 0.09 | 0.17 |
| 132 | 11.31 | O 50% | 0.23 | 0.24 | 0.20 | 0.22 |
| 133 | 11.38 | O 37% | 0.42 | 0.40 | 0.20 | 0.34 |
| 134 | 11.77 | O 41% | 0.30 | 0.46 | 0.44 | 0.40 |
| 135 | 12.48 | O 43% | 0.19 | 0.25 | 0.17 | 0.20 |
| 136 | 13.04 | Al 50% | 0.45 | 0.29 | 0.39 | 0.38 |
| 137 | 13.09 | Al 53% | 0.39 | 0.26 | 0.35 | 0.33 |
| 138 | 13.36 | Al 50% | 0.39 | 0.28 | 0.35 | 0.34 |
| 139 | 13.42 | Al 55% | 0.27 | 0.37 | 0.22 | 0.29 |
| 140 | 13.72 | Al 53% | 0.24 | 0.29 | 0.28 | 0.27 |
| 141 | 14.11 | Al 59% | 0.45 | 0.46 | 0.17 | 0.36 |
| 142 | 14.21 | Al 58% | 0.34 | 0.29 | 0.20 | 0.28 |
| 143 | 14.70 | Al 47% | 0.47 | 0.30 | 0.36 | 0.38 |
| 144 | 15.40 | Al 56% | 0.37 | 0.32 | 0.38 | 0.36 |
| 145 | 15.78 | Al 69% | 0.46 | 0.47 | 0.31 | 0.41 |
| 146 | 16.49 | Al 68% | 0.51 | 0.42 | 0.09 | 0.34 |
| 147 | 16.75 | Al 73% | 0.68 | 0.47 | 0.21 | 0.45 |
| 148 | 16.81 | Al 80% | 0.63 | 0.39 | 0.28 | 0.44 |
| 149 | 16.87 | Al 76% | 0.51 | 0.60 | 0.33 | 0.48 |
| 150 | 16.96 | Al 89% | 0.37 | 0.46 | 0.16 | 0.33 |
| 151 | 17.20 | Al 74% | 0.52 | 0.44 | 0.27 | 0.41 |
| 152 | 17.29 | Al 77% | 0.51 | 0.63 | 0.28 | 0.47 |
| 153 | 17.42 | Al 73% | 0.59 | 0.45 | 0.23 | 0.42 |
| 154 | 17.59 | Al 75% | 0.64 | 0.55 | 0.25 | 0.48 |
| 155 | 17.88 | Al 66% | 0.41 | 0.57 | 0.03 | 0.34 |
| 156 | 18.33 | Al 67% | 0.68 | 0.56 | 0.11 | 0.45 |
| 157 | 19.30 | O 67% | 0.77 | 0.71 | −0.23 | 0.42 |
| 158 | 19.39 | O 71% | 1.04 | 0.91 | 0.26 | 0.73 |
| 159 | 19.76 | O 73% | 1.22 | 0.98 | 0.34 | 0.85 |
| 160 | 20.05 | O 72% | 0.87 | 1.10 | 0.29 | 0.75 |
| 161 | 20.14 | O 72% | 0.95 | 1.02 | 0.17 | 0.72 |
| 162 | 20.28 | O 73% | 1.08 | 1.01 | 0.26 | 0.78 |
| 163 | 20.35 | O 73% | 0.83 | 1.08 | 0.10 | 0.67 |
| 164 | 20.64 | O 76% | 0.98 | 1.11 | 0.23 | 0.77 |
| 165 | 20.84 | O 73% | 1.09 | 1.07 | 0.26 | 0.81 |
| 166 | 20.90 | O 76% | 1.02 | 1.10 | 0.13 | 0.75 |
| 167 | 21.09 | O 75% | 1.12 | 1.12 | 0.30 | 0.85 |
| 168 | 21.16 | O 77% | 1.02 | 1.20 | 0.21 | 0.81 |
| 169 | 21.49 | O 74% | 1.00 | 1.15 | 0.18 | 0.78 |
| 170 | 21.74 | O 80% | 0.95 | 0.85 | 0.07 | 0.62 |
| 171 | 22.02 | O 83% | 0.97 | 1.03 | 0.09 | 0.70 |
| 172 | 22.30 | O 83% | 0.96 | 1.13 | 0.22 | 0.77 |
| 173 | 22.63 | O 81% | 1.01 | 1.01 | 0.16 | 0.73 |
| 174 | 22.74 | O 79% | 0.99 | 0.96 | 0.21 | 0.72 |
| 175 | 22.85 | O 76% | 1.03 | 0.82 | 0.18 | 0.67 |
| 176 | 23.35 | O 73% | 0.85 | 0.95 | 0.16 | 0.66 |
| 177 | 23.37 | O 74% | 0.87 | 0.93 | 0.16 | 0.65 |
| 178 | 23.51 | O 74% | 0.87 | 0.91 | 0.13 | 0.64 |
| 179 | 23.68 | O 69% | 0.85 | 0.83 | 0.15 | 0.61 |
| 180 | 24.24 | O 72% | 0.97 | 0.95 | 0.08 | 0.67 |

Over the whole mesh, with the branches numbered by frequency at each wave vector:

| Branch | Range (THz) | Mean γ | Its standard deviation | Heat capacity at 300 K (k) | Mostly |
| --- | --- | --- | --- | --- | --- |
| 1 | 0.22 to 1.44 | 0.47 | 0.79 | 0.998 | Cl 42% |
| 2 | 0.38 to 1.56 | 0.85 | 0.52 | 0.997 | Cl 46% |
| 3 | 0.59 to 1.65 | 1.22 | 0.54 | 0.996 | Cl 47% |
| 4 | 0.95 to 1.75 | 0.91 | 0.45 | 0.995 | Cl 47% |
| 5 | 1.12 to 1.85 | 1.02 | 0.56 | 0.994 | Cl 46% |
| 6 | 1.27 to 1.94 | 1.16 | 0.45 | 0.994 | Cl 46% |
| 7 | 1.46 to 2.04 | 1.06 | 0.47 | 0.993 | Cl 46% |
| 8 | 1.60 to 2.11 | 0.99 | 0.50 | 0.992 | Cl 45% |
| 9 | 1.77 to 2.20 | 1.00 | 0.55 | 0.991 | Cl 41% |
| 10 | 1.91 to 2.26 | 0.91 | 0.42 | 0.991 | Cl 40% |
| 11 | 1.96 to 2.33 | 1.00 | 0.53 | 0.990 | Cl 38% |
| 12 | 2.05 to 2.39 | 0.88 | 0.37 | 0.989 | Cl 39% |
| 13 | 2.18 to 2.44 | 0.85 | 0.30 | 0.988 | Cl 39% |
| 14 | 2.23 to 2.54 | 0.81 | 0.38 | 0.988 | Cl 42% |
| 15 | 2.31 to 2.59 | 0.79 | 0.28 | 0.987 | Cl 41% |
| 16 | 2.42 to 2.64 | 0.83 | 0.27 | 0.986 | Cl 39% |
| 17 | 2.49 to 2.69 | 0.76 | 0.21 | 0.986 | Cl 39% |
| 18 | 2.57 to 2.74 | 0.73 | 0.27 | 0.985 | Cl 39% |
| 19 | 2.63 to 2.80 | 0.85 | 0.28 | 0.984 | Cl 40% |
| 20 | 2.72 to 2.85 | 0.86 | 0.28 | 0.984 | Cl 41% |
| 21 | 2.80 to 2.91 | 0.85 | 0.28 | 0.983 | Cl 41% |
| 22 | 2.85 to 3.00 | 0.89 | 0.33 | 0.982 | Cl 40% |
| 23 | 2.88 to 3.08 | 0.80 | 0.26 | 0.981 | Cl 40% |
| 24 | 2.93 to 3.15 | 0.88 | 0.30 | 0.981 | Cl 39% |
| 25 | 2.95 to 3.18 | 0.84 | 0.26 | 0.980 | Cl 40% |
| 26 | 3.03 to 3.25 | 0.78 | 0.24 | 0.979 | Cl 40% |
| 27 | 3.10 to 3.31 | 0.91 | 0.26 | 0.978 | Cl 40% |
| 28 | 3.14 to 3.38 | 0.71 | 0.27 | 0.978 | Cl 41% |
| 29 | 3.23 to 3.41 | 0.70 | 0.29 | 0.977 | Cl 41% |
| 30 | 3.31 to 3.49 | 0.71 | 0.26 | 0.976 | Cl 39% |
| 31 | 3.38 to 3.53 | 0.79 | 0.22 | 0.975 | Cl 40% |
| 32 | 3.46 to 3.61 | 0.72 | 0.16 | 0.974 | Cl 39% |
| 33 | 3.49 to 3.68 | 0.68 | 0.15 | 0.973 | Cl 36% |
| 34 | 3.56 to 3.72 | 0.66 | 0.16 | 0.972 | Cl 36% |
| 35 | 3.63 to 3.79 | 0.70 | 0.13 | 0.971 | Cl 37% |
| 36 | 3.68 to 3.85 | 0.72 | 0.14 | 0.970 | Cl 37% |
| 37 | 3.77 to 3.93 | 0.75 | 0.15 | 0.969 | Cl 39% |
| 38 | 3.82 to 4.02 | 0.76 | 0.19 | 0.968 | Cl 43% |
| 39 | 3.85 to 4.04 | 0.82 | 0.17 | 0.967 | Cl 42% |
| 40 | 3.90 to 4.10 | 0.81 | 0.16 | 0.967 | Cl 42% |
| 41 | 3.97 to 4.14 | 0.80 | 0.15 | 0.966 | Cl 42% |
| 42 | 4.03 to 4.18 | 0.80 | 0.14 | 0.965 | Cl 40% |
| 43 | 4.08 to 4.23 | 0.77 | 0.15 | 0.964 | Cl 39% |
| 44 | 4.13 to 4.28 | 0.81 | 0.15 | 0.963 | Cl 39% |
| 45 | 4.18 to 4.34 | 0.82 | 0.13 | 0.962 | Cl 38% |
| 46 | 4.24 to 4.41 | 0.81 | 0.12 | 0.961 | Cl 41% |
| 47 | 4.30 to 4.51 | 0.78 | 0.13 | 0.960 | Cl 40% |
| 48 | 4.37 to 4.54 | 0.78 | 0.13 | 0.959 | Cl 38% |
| 49 | 4.42 to 4.63 | 0.82 | 0.13 | 0.958 | Cl 35% |
| 50 | 4.49 to 4.69 | 0.81 | 0.12 | 0.957 | Cl 36% |
| 51 | 4.56 to 4.74 | 0.83 | 0.14 | 0.955 | Cl 33% |
| 52 | 4.61 to 4.79 | 0.80 | 0.14 | 0.954 | Cl 31% |
| 53 | 4.68 to 4.87 | 0.79 | 0.13 | 0.953 | Cl 32% |
| 54 | 4.74 to 4.91 | 0.79 | 0.15 | 0.952 | Cl 32% |
| 55 | 4.82 to 4.99 | 0.80 | 0.13 | 0.950 | Cl 32% |
| 56 | 4.86 to 5.05 | 0.78 | 0.11 | 0.949 | Cl 31% |
| 57 | 4.92 to 5.09 | 0.79 | 0.12 | 0.948 | Cl 33% |
| 58 | 5.01 to 5.16 | 0.81 | 0.11 | 0.947 | Cl 32% |
| 59 | 5.04 to 5.22 | 0.82 | 0.13 | 0.946 | Cl 31% |
| 60 | 5.10 to 5.26 | 0.86 | 0.12 | 0.945 | Cl 33% |
| 61 | 5.17 to 5.32 | 0.83 | 0.13 | 0.944 | Cl 31% |
| 62 | 5.21 to 5.37 | 0.82 | 0.11 | 0.943 | Cl 31% |
| 63 | 5.28 to 5.40 | 0.80 | 0.11 | 0.941 | Cl 30% |
| 64 | 5.33 to 5.49 | 0.78 | 0.11 | 0.940 | S 31% |
| 65 | 5.39 to 5.57 | 0.77 | 0.10 | 0.938 | S 30% |
| 66 | 5.48 to 5.61 | 0.73 | 0.13 | 0.937 | S 32% |
| 67 | 5.56 to 5.69 | 0.80 | 0.14 | 0.935 | Cl 31% |
| 68 | 5.60 to 5.74 | 0.82 | 0.14 | 0.934 | Cl 30% |
| 69 | 5.67 to 5.78 | 0.79 | 0.13 | 0.933 | S 30% |
| 70 | 5.75 to 5.85 | 0.80 | 0.15 | 0.931 | S 30% |
| 71 | 5.83 to 5.94 | 0.79 | 0.14 | 0.930 | S 30% |
| 72 | 5.86 to 6.00 | 0.76 | 0.11 | 0.928 | S 29% |
| 73 | 5.94 to 6.05 | 0.75 | 0.14 | 0.927 | Cl 29% |
| 74 | 5.97 to 6.11 | 0.76 | 0.11 | 0.926 | S 29% |
| 75 | 6.02 to 6.18 | 0.78 | 0.11 | 0.924 | S 30% |
| 76 | 6.04 to 6.24 | 0.77 | 0.10 | 0.923 | S 31% |
| 77 | 6.13 to 6.31 | 0.77 | 0.11 | 0.921 | S 33% |
| 78 | 6.21 to 6.42 | 0.78 | 0.11 | 0.920 | S 29% |
| 79 | 6.28 to 6.45 | 0.75 | 0.11 | 0.918 | S 29% |
| 80 | 6.34 to 6.52 | 0.73 | 0.11 | 0.916 | S 27% |
| 81 | 6.40 to 6.58 | 0.71 | 0.11 | 0.915 | S 27% |
| 82 | 6.44 to 6.64 | 0.75 | 0.13 | 0.913 | Ca 27% |
| 83 | 6.50 to 6.72 | 0.77 | 0.16 | 0.912 | Ca 28% |
| 84 | 6.56 to 6.78 | 0.78 | 0.14 | 0.910 | Ca 31% |
| 85 | 6.62 to 6.87 | 0.78 | 0.16 | 0.908 | Ca 30% |
| 86 | 6.69 to 6.95 | 0.77 | 0.17 | 0.907 | Ca 30% |
| 87 | 6.79 to 6.99 | 0.83 | 0.16 | 0.905 | Ca 31% |
| 88 | 6.85 to 7.04 | 0.82 | 0.13 | 0.904 | Ca 33% |
| 89 | 6.90 to 7.09 | 0.83 | 0.13 | 0.902 | Ca 33% |
| 90 | 6.95 to 7.14 | 0.82 | 0.18 | 0.901 | Ca 32% |
| 91 | 7.01 to 7.18 | 0.79 | 0.18 | 0.900 | Ca 32% |
| 92 | 7.05 to 7.22 | 0.88 | 0.18 | 0.898 | Ca 34% |
| 93 | 7.12 to 7.27 | 0.83 | 0.22 | 0.897 | Ca 32% |
| 94 | 7.17 to 7.32 | 0.86 | 0.20 | 0.895 | Ca 32% |
| 95 | 7.20 to 7.40 | 0.84 | 0.18 | 0.894 | Ca 32% |
| 96 | 7.29 to 7.47 | 0.78 | 0.20 | 0.892 | Ca 31% |
| 97 | 7.33 to 7.54 | 0.78 | 0.20 | 0.890 | Ca 31% |
| 98 | 7.38 to 7.60 | 0.78 | 0.14 | 0.889 | Ca 34% |
| 99 | 7.42 to 7.69 | 0.80 | 0.14 | 0.887 | Ca 33% |
| 100 | 7.52 to 7.72 | 0.79 | 0.17 | 0.885 | Ca 33% |
| 101 | 7.58 to 7.77 | 0.81 | 0.17 | 0.884 | Ca 34% |
| 102 | 7.63 to 7.82 | 0.72 | 0.18 | 0.882 | Ca 33% |
| 103 | 7.70 to 7.91 | 0.77 | 0.18 | 0.880 | Ca 34% |
| 104 | 7.76 to 7.96 | 0.72 | 0.17 | 0.878 | Ca 35% |
| 105 | 7.81 to 8.03 | 0.79 | 0.20 | 0.876 | Ca 36% |
| 106 | 7.89 to 8.14 | 0.70 | 0.15 | 0.874 | Ca 34% |
| 107 | 7.98 to 8.20 | 0.67 | 0.15 | 0.872 | Ca 33% |
| 108 | 8.05 to 8.29 | 0.62 | 0.14 | 0.869 | Ca 31% |
| 109 | 8.13 to 8.36 | 0.62 | 0.14 | 0.867 | Ca 32% |
| 110 | 8.22 to 8.47 | 0.59 | 0.14 | 0.864 | Ca 31% |
| 111 | 8.33 to 8.57 | 0.60 | 0.15 | 0.862 | Ca 31% |
| 112 | 8.40 to 8.69 | 0.61 | 0.15 | 0.859 | Ca 32% |
| 113 | 8.51 to 8.72 | 0.59 | 0.18 | 0.856 | Ca 30% |
| 114 | 8.60 to 8.79 | 0.64 | 0.19 | 0.853 | Ca 33% |
| 115 | 8.65 to 8.88 | 0.64 | 0.19 | 0.851 | Ca 34% |
| 116 | 8.75 to 9.02 | 0.54 | 0.19 | 0.848 | Ca 28% |
| 117 | 8.81 to 9.07 | 0.43 | 0.16 | 0.845 | Ca 25% |
| 118 | 8.94 to 9.26 | 0.42 | 0.17 | 0.841 | Ca 26% |
| 119 | 9.03 to 9.32 | 0.42 | 0.17 | 0.838 | Ca 27% |
| 120 | 9.13 to 9.50 | 0.36 | 0.20 | 0.834 | Ca 27% |
| 121 | 9.22 to 9.67 | 0.25 | 0.20 | 0.830 | O 34% |
| 122 | 9.38 to 9.81 | 0.12 | 0.18 | 0.826 | O 42% |
| 123 | 9.53 to 9.98 | 0.06 | 0.08 | 0.820 | O 50% |
| 124 | 9.72 to 10.21 | 0.14 | 0.07 | 0.813 | O 50% |
| 125 | 9.92 to 10.51 | 0.14 | 0.07 | 0.807 | O 51% |
| 126 | 10.02 to 10.70 | 0.16 | 0.07 | 0.799 | O 47% |
| 127 | 10.09 to 10.80 | 0.16 | 0.07 | 0.794 | O 45% |
| 128 | 10.41 to 10.95 | 0.21 | 0.09 | 0.788 | O 45% |
| 129 | 10.57 to 11.09 | 0.28 | 0.12 | 0.782 | O 40% |
| 130 | 10.80 to 11.22 | 0.48 | 0.23 | 0.775 | S 33% |
| 131 | 11.10 to 11.43 | 0.41 | 0.22 | 0.770 | O 35% |
| 132 | 11.16 to 11.63 | 0.27 | 0.12 | 0.764 | O 36% |
| 133 | 11.41 to 12.10 | 0.24 | 0.05 | 0.754 | O 41% |
| 134 | 11.58 to 12.30 | 0.25 | 0.06 | 0.746 | O 38% |
| 135 | 11.79 to 12.61 | 0.26 | 0.05 | 0.737 | O 40% |
| 136 | 11.90 to 12.83 | 0.31 | 0.05 | 0.727 | Al 35% |
| 137 | 12.34 to 13.22 | 0.34 | 0.05 | 0.714 | Al 43% |
| 138 | 12.85 to 13.88 | 0.32 | 0.06 | 0.694 | Al 50% |
| 139 | 13.43 to 14.39 | 0.30 | 0.04 | 0.674 | Al 55% |
| 140 | 13.69 to 14.71 | 0.29 | 0.05 | 0.661 | Al 57% |
| 141 | 14.08 to 14.94 | 0.28 | 0.03 | 0.649 | Al 59% |
| 142 | 14.25 to 15.29 | 0.31 | 0.02 | 0.637 | Al 64% |
| 143 | 14.70 to 15.40 | 0.31 | 0.04 | 0.629 | Al 60% |
| 144 | 15.07 to 15.54 | 0.33 | 0.03 | 0.619 | Al 58% |
| 145 | 15.65 to 16.00 | 0.38 | 0.04 | 0.603 | Al 69% |
| 146 | 15.94 to 16.48 | 0.35 | 0.03 | 0.584 | Al 73% |
| 147 | 16.19 to 16.72 | 0.39 | 0.02 | 0.578 | Al 77% |
| 148 | 16.51 to 16.80 | 0.41 | 0.03 | 0.572 | Al 78% |
| 149 | 16.70 to 16.93 | 0.46 | 0.03 | 0.565 | Al 78% |
| 150 | 16.77 to 17.04 | 0.44 | 0.03 | 0.562 | Al 77% |
| 151 | 16.99 to 17.19 | 0.47 | 0.02 | 0.556 | Al 74% |
| 152 | 17.11 to 17.30 | 0.46 | 0.02 | 0.551 | Al 74% |
| 153 | 17.25 to 17.49 | 0.47 | 0.04 | 0.545 | Al 73% |
| 154 | 17.42 to 17.68 | 0.52 | 0.03 | 0.539 | Al 72% |
| 155 | 17.51 to 17.87 | 0.39 | 0.03 | 0.533 | Al 68% |
| 156 | 17.83 to 18.29 | 0.38 | 0.05 | 0.523 | Al 67% |
| 157 | 19.26 to 19.34 | 0.43 | 0.03 | 0.478 | O 70% |
| 158 | 19.39 to 19.72 | 0.73 | 0.04 | 0.468 | O 72% |
| 159 | 19.76 to 19.90 | 0.81 | 0.05 | 0.459 | O 74% |
| 160 | 20.01 to 20.17 | 0.74 | 0.02 | 0.452 | O 73% |
| 161 | 20.10 to 20.25 | 0.79 | 0.03 | 0.449 | O 73% |
| 162 | 20.22 to 20.36 | 0.73 | 0.03 | 0.444 | O 73% |
| 163 | 20.36 to 20.61 | 0.76 | 0.04 | 0.437 | O 74% |
| 164 | 20.54 to 20.68 | 0.77 | 0.02 | 0.434 | O 75% |
| 165 | 20.77 to 20.86 | 0.75 | 0.02 | 0.427 | O 74% |
| 166 | 20.87 to 21.04 | 0.81 | 0.03 | 0.423 | O 75% |
| 167 | 21.07 to 21.32 | 0.81 | 0.02 | 0.413 | O 76% |
| 168 | 21.19 to 21.62 | 0.75 | 0.03 | 0.406 | O 76% |
| 169 | 21.50 to 21.82 | 0.72 | 0.06 | 0.399 | O 77% |
| 170 | 21.75 to 22.04 | 0.70 | 0.05 | 0.392 | O 80% |
| 171 | 22.00 to 22.28 | 0.71 | 0.02 | 0.385 | O 80% |
| 172 | 22.21 to 22.60 | 0.72 | 0.03 | 0.377 | O 80% |
| 173 | 22.43 to 22.72 | 0.72 | 0.03 | 0.371 | O 79% |
| 174 | 22.66 to 22.93 | 0.68 | 0.03 | 0.365 | O 77% |
| 175 | 22.85 to 23.08 | 0.68 | 0.02 | 0.360 | O 76% |
| 176 | 23.04 to 23.32 | 0.66 | 0.02 | 0.355 | O 74% |
| 177 | 23.18 to 23.38 | 0.61 | 0.02 | 0.351 | O 71% |
| 178 | 23.34 to 23.59 | 0.66 | 0.02 | 0.346 | O 73% |
| 179 | 23.52 to 23.76 | 0.66 | 0.03 | 0.340 | O 71% |
| 180 | 23.89 to 24.22 | 0.64 | 0.03 | 0.330 | O 73% |

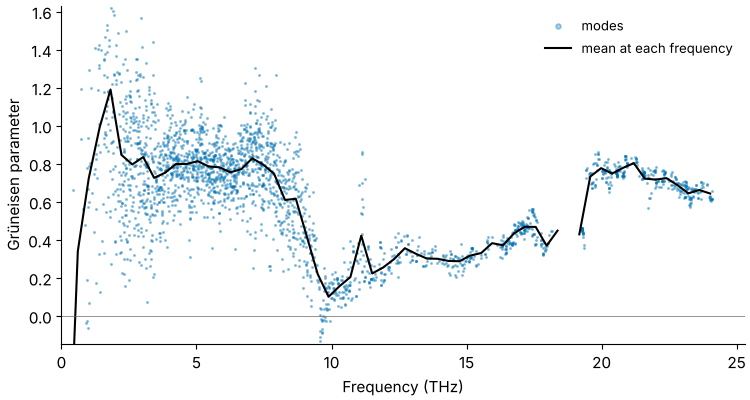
The volume Grüneisen parameters of 2,500 modes of S5 picked at random from the mesh, of which 21 lie outside the plot. A positive one softens as the crystal swells. Modes with a negative one hold 0.8% of the heat capacity at 300 K.

#### Expansion to first order

Warming at a fixed cell builds up a thermal pressure, positive in compression, whose slope with temperature is Σ c·γᵢ/V over the modes, where c is a mode's heat capacity. Letting the cell yield turns that into α = S·Σ c·γ/V. At 300 K, Cv = 2.4408 k per atom and V = 20.800 Å³ per atom, so Cv/V = 1.6201 MPa/K.

| Direction | γ, weighted by heat capacity | Thermal pressure's slope (MPa/K) | α (10⁻⁶/K) |
| --- | --- | --- | --- |
| xx | 0.682 | 1.105 | 5.64 |
| yy | 0.777 | 1.259 | 8.67 |
| zz | 0.630 | 1.021 | 17.54 |
| yz | −0.136 | −0.221 | −20.87 |
| xz | 0.131 | 0.212 | 24.43 |
| xy | 0.039 | 0.062 | 0.64 |

The first three add up to a volume coefficient of 31.8×10⁻⁶/K, and the shears are engineering strains. The tensor's principal values are −5.0, 7.8, 29.1×10⁻⁶/K. Zero-point motion alone swells the static cell by 0.68% in volume. The heat capacity at constant pressure adds T·V·α·C·α, which is 0.0203 k per atom at 300 K.

| T (K) | γ = αBV/Cv | α along a (10⁻⁶/K) | along b | along c | α volume | Volume over the static one (%) | Cp (J/(K mol of atoms)) |
| --- | --- | --- | --- | --- | --- | --- | --- |
| 30 | 0.892 | 0.06 | 0.74 | 0.63 | 3.68 | 0.684 | 1.748 |
| 40 | 0.859 | 0.30 | 1.36 | 1.33 | 6.20 | 0.689 | 3.056 |
| 50 | 0.833 | 0.63 | 2.04 | 2.16 | 8.76 | 0.696 | 4.454 |
| 75 | 0.791 | 1.56 | 3.63 | 4.41 | 14.58 | 0.725 | 7.814 |
| 100 | 0.762 | 2.36 | 4.82 | 6.38 | 19.04 | 0.768 | 10.600 |
| 125 | 0.739 | 2.99 | 5.70 | 7.87 | 22.30 | 0.820 | 12.807 |
| 150 | 0.721 | 3.52 | 6.37 | 8.95 | 24.72 | 0.879 | 14.576 |
| 200 | 0.693 | 4.39 | 7.38 | 10.33 | 28.08 | 1.011 | 17.234 |
| 250 | 0.676 | 5.09 | 8.11 | 11.10 | 30.30 | 1.157 | 19.109 |
| 300 | 0.664 | 5.63 | 8.66 | 11.56 | 31.85 | 1.313 | 20.463 |
| 350 | 0.656 | 6.04 | 9.08 | 11.85 | 32.95 | 1.475 | 21.458 |
| 400 | 0.651 | 6.36 | 9.39 | 12.05 | 33.77 | 1.642 | 22.204 |
| 450 | 0.647 | 6.61 | 9.63 | 12.19 | 34.38 | 1.813 | 22.774 |
| 500 | 0.644 | 6.80 | 9.82 | 12.29 | 34.84 | 1.986 | 23.221 |
| 600 | 0.640 | 7.07 | 10.08 | 12.42 | 35.49 | 2.338 | 23.866 |
| 700 | 0.638 | 7.25 | 10.25 | 12.50 | 35.90 | 2.695 | 24.309 |
| 800 | 0.636 | 7.37 | 10.37 | 12.55 | 36.18 | 3.055 | 24.632 |
| 900 | 0.635 | 7.46 | 10.45 | 12.59 | 36.38 | 3.418 | 24.882 |
| 1000 | 0.634 | 7.52 | 10.51 | 12.61 | 36.53 | 3.783 | 25.084 |

Under 30 K the mesh is too coarse for the few modes that count.

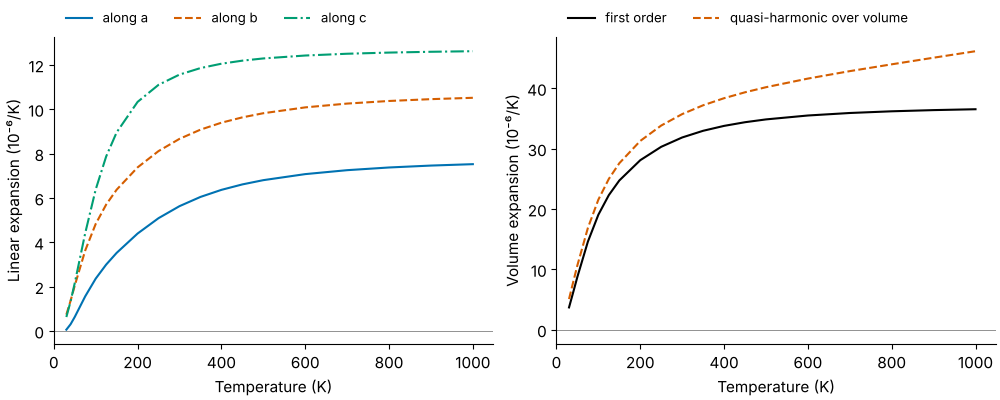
The coefficients of thermal expansion of S5, along the conventional cell's axes to first order (left) and of its volume (right). The quasi-harmonic curve ends where its least free energy leaves the volumes in the fit, or at 1,000 K.

#### The quasi-harmonic approximation over volume

At each of these volumes the cell's shape and the atoms were relaxed in the static potential, and the phonons were calculated again. Energies are in meV per atom, the static one being measured from the static minimum.

| Change (%) | Volume (Å³/atom) | Static energy | Static pressure (GPa) | Lowest mode (THz) | Mean (THz) | Phonons' free energy at 0 K | 300 K | 600 K | 900 K | In the fit |
| --- | --- | --- | --- | --- | --- | --- | --- | --- | --- | --- |
| −3.5 | 20.072 | 2.85 | 1.295 | 0.22 | 9.273 | 57.52 | 21.31 | −79.48 | −217.83 | yes |
| −2.0 | 20.384 | 0.90 | 0.709 | 0.22 | 9.196 | 57.04 | 20.38 | −81.12 | −220.24 | yes |
| −1.0 | 20.592 | 0.22 | 0.346 | 0.22 | 9.145 | 56.73 | 19.77 | −82.22 | −221.83 | yes |
| 0.0 | 20.800 | 0.00 | 0.000 | 0.22 | 9.097 | 56.44 | 19.21 | −83.21 | −223.29 | yes |
| 1.0 | 21.008 | 0.21 | −0.331 | 0.22 | 9.049 | 56.14 | 18.63 | −84.25 | −224.81 | yes |
| 2.0 | 21.216 | 0.85 | −0.648 | 0.22 | 9.001 | 55.84 | 18.01 | −85.37 | −226.45 | yes |
| 3.5 | 21.528 | 2.55 | −1.097 | 0.22 | 8.931 | 55.40 | 17.11 | −86.98 | −228.81 | yes |
| 5.0 | 21.840 | 5.10 | −1.516 | 0.22 | 8.861 | 54.97 | 16.15 | −88.73 | −231.38 | yes |
| 7.0 | 22.256 | 9.71 | −2.023 | 0.21 | 8.773 | 54.42 | 14.90 | −91.02 | −234.74 | yes |
| 9.5 | 22.776 | 17.16 | −2.539 | 0.16 | 8.677 | 53.83 | 13.57 | −93.41 | −238.26 | yes |

The static energy is fitted by a third-order Birch–Murnaghan curve, which gives the calculated pressures within 0.05 GPa, and the phonons' free energy by a parabola, which misses it at 300 K by at most 0.098 meV per atom. Their sum F is least at the equilibrium volume. There B = V·∂²F/∂V², α = (∂s/∂V)/B with s the entropy, and Cp = Cv + T·V·B·α².

| T (K) | Volume (Å³/atom) | B (GPa) | α volume (10⁻⁶/K) | The same to first order | Cp (J/(K mol of atoms)) |
| --- | --- | --- | --- | --- | --- |
| 0 | 20.9424 | 33.6 | 0.0 | 0.0 | 0.000 |
| 50 | 20.9464 | 33.5 | 10.7 | 8.8 | 4.496 |
| 75 | 20.9539 | 33.4 | 16.9 | 14.6 | 7.864 |
| 100 | 20.9640 | 33.3 | 21.5 | 19.0 | 10.649 |
| 125 | 20.9762 | 33.2 | 25.0 | 22.3 | 12.852 |
| 150 | 20.9904 | 33.1 | 27.6 | 24.7 | 14.619 |
| 200 | 21.0215 | 32.8 | 31.3 | 28.1 | 17.273 |
| 250 | 21.0553 | 32.6 | 33.8 | 30.3 | 19.146 |
| 300 | 21.0924 | 32.3 | 35.7 | 31.8 | 20.498 |
| 350 | 21.1310 | 32.1 | 37.2 | 33.0 | 21.492 |
| 400 | 21.1709 | 31.8 | 38.4 | 33.8 | 22.237 |
| 450 | 21.2121 | 31.5 | 39.3 | 34.4 | 22.808 |
| 500 | 21.2540 | 31.3 | 40.2 | 34.8 | 23.255 |
| 600 | 21.3412 | 30.7 | 41.6 | 35.5 | 23.906 |
| 700 | 21.4318 | 30.2 | 42.8 | 35.9 | 24.358 |
| 800 | 21.5244 | 29.6 | 44.0 | 36.2 | 24.695 |
| 900 | 21.6211 | 29.0 | 45.1 | 36.4 | 24.965 |
| 1000 | 21.7198 | 28.5 | 46.1 | 36.5 | 25.192 |

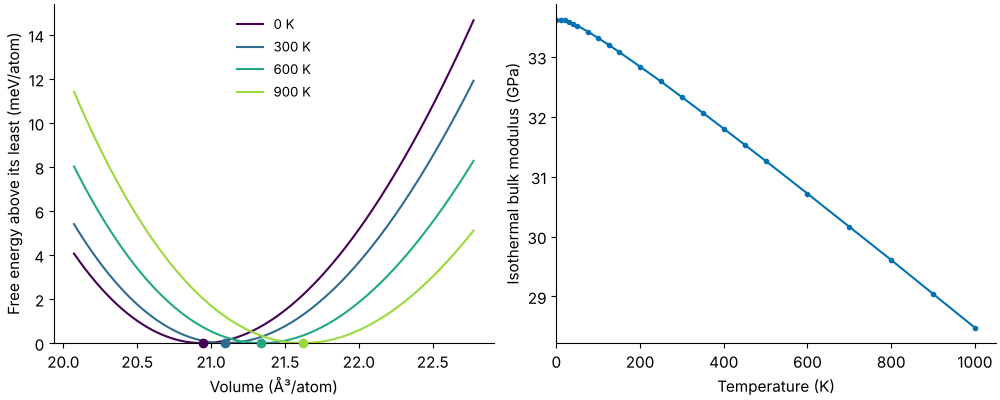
The fitted quasi-harmonic free energy of S5 against volume, each curve measured from its own lowest value, with a dot on each minimum that lies inside the range (left). The bulk modulus is the curvature at the minimum (right).

#### Error bars

The first-order calculation was repeated with a supercell of 180 atoms, a mesh of 6×4×4 and strains of ±1.0%. Its lowest mode is 0.07 THz. At 300 K the two runs give the following.

| Run | α along a (10⁻⁶/K) | along b | along c | α volume | γ = αBV/Cv | Static B (GPa) | Cp (J/(K mol of atoms)) | Entropy (J/(K mol of atoms)) |
| --- | --- | --- | --- | --- | --- | --- | --- | --- |
| Main | 5.63 | 8.66 | 11.56 | 31.85 | 0.66 | 33.79 | 20.46 | 24.58 |
| Repeated | 6.16 | 8.67 | 12.44 | 32.55 | 0.68 | 33.84 | 20.46 | 24.61 |

The fit over volume was repeated without an outer volume.

| Fit | B (GPa) | α volume (10⁻⁶/K) |
| --- | --- | --- |
| All volumes | 32.33 | 35.72 |
| Without the smallest | 32.46 | 35.66 |
| Without the largest | 31.86 | 36.47 |

| Value | Source | Arithmetic | Change |
| --- | --- | --- | --- |
| Volume expansion, first order (10⁻⁶/K) | supercell, mesh and strain | 32.55 − 31.85 | 0.70 |
| Volume expansion, first order (10⁻⁶/K) | the two theories | 35.72 − 31.85 | 3.87 |
| Volume expansion, quasi-harmonic over volume (10⁻⁶/K) | the two theories | 31.85 − 35.72 | −3.87 |
| Volume expansion, quasi-harmonic over volume (10⁻⁶/K) | the fit's range | 36.47 − 35.72 | 0.75 |
| Grüneisen parameter, αBV/Cv | supercell, mesh and strain | 0.68 − 0.66 | 0.02 |
| Grüneisen parameter, αBV/Cv | the two theories | 3.87 × 0.0209, which is BV/Cv in 10⁶ K | 0.08 |
| Cp (J/(K mol of atoms)) | supercell, mesh and strain | 20.46 − 20.46 | 0.00 |
| Cp (J/(K mol of atoms)) | the expansion's bar | 2 × 3.93/41.87 × 0.17, which is Cp − Cv; 41.87 is the sum of the principal expansions without their signs | 0.03 |
| Vibrational entropy (J/(K mol of atoms)) | supercell, mesh and strain | 24.61 − 24.58 | 0.03 |
| Static bulk modulus (GPa) | supercell, mesh and strain | 33.84 − 33.79 | 0.05 |
| Bulk modulus, quasi-harmonic over volume (GPa) | the fit's range | 31.86 − 32.33 | −0.47 |

A value's bar is the root of the sum of the squares of its changes, and at least one in the last place that is printed.

### The polymorph's values

| At 300 K | Value | Error bar | The bar covers |
| --- | --- | --- | --- |
| Volume expansion, first order (10⁻⁶/K) | 31.8 | ±3.9 | supercell, mesh and strain; the two theories |
| Volume expansion, quasi-harmonic over volume (10⁻⁶/K) | 35.7 | ±3.9 | the two theories; the fit's range |
| Grüneisen parameter, αBV/Cv | 0.66 | ±0.08 | supercell, mesh and strain; the two theories |
| Cp (J/(K mol of atoms)) | 20.46 | ±0.03 | supercell, mesh and strain; the expansion's bar |
| Vibrational entropy (J/(K mol of atoms)) | 24.58 | ±0.03 | supercell, mesh and strain |
| Static bulk modulus (GPa) | 33.8 | ±0.1 | supercell, mesh and strain |
| Bulk modulus, quasi-harmonic over volume (GPa) | 32.3 | ±0.5 | the fit's range |
| Cp (J/(g K)) | 0.680 | ±0.001 | supercell, mesh and strain; the expansion's bar |
| Debye temperature of the hot limit, from the mean square frequency (K) | 687 | not calculated | nothing |

The linear expansion of S5 at 300 K, to first order and in 10⁻⁶/K, is:

| Run | Along a | Along b | Along c | Least principal value | Middle | Greatest |
| --- | --- | --- | --- | --- | --- | --- |
| Main | 5.6 | 8.7 | 11.6 | −5.0 | 7.8 | 29.1 |
| Repeated with other settings | 6.2 | 8.7 | 12.4 | −3.4 | 8.3 | 27.7 |

As a test, six supercells were drawn from the harmonic phonons' own distribution of displacements, with zero-point motion. This is the rms force that the harmonic constants miss in them, as a share of the whole, at the first of 100, 300 and 600 K where it passes 40%. A large share need not shift an element's mean frequency much.

| T (K) | All atoms of S5 | O | Al | S | Cl | Ca |
| --- | --- | --- | --- | --- | --- | --- |
| 600 | 29% | 24% | 25% | 29% | 43% | 41% |

No bar covers anharmonicity beyond the quasi-harmonic level or the functional's error. For Cl in S5 43% of the rms force isn't harmonic at 600 K, so that element's motion is rough from there. No separate long-range electric term is added to the phonons, so the splitting of longitudinal from transverse optical modes is missing at Γ and rough near it. Values above room temperature assume that the phase survives.

## Inelastic neutron scattering of polymorph S5

The phonons here are calculated in the learned interatomic potential that was used for the structure search.

A neutron that creates a phonon loses that phonon's energy, so the scattering at each momentum transfer Q maps the spectrum. For one mode of angular frequency ω and eigenvector e, the strength is |Σ b·exp(−Q·U·Q/2)·(Q·e)/√m|²·(n + 1)·ħ/(2ω). Σ runs over the primitive cell's N atoms, b is the natural element's coherent scattering length in pymatgen's table, U the atom's mean square displacement, m its mass and n the mode's occupation. The dynamical matrix is taken at Q with the atoms' positions in its phases, so e already holds the phase factor through which the atoms interfere. S(Q, E) is the sum of the strengths in an energy bin, averaged over the directions of Q, and divided by N and by the bin's width. Modes under 0.1 THz are left out.

### Polymorph S5

The phonons are the learned potential's, from a supercell of 300 atoms. In each of 40 shells of Q, 0.25 1/Å thick, 100 vectors were drawn at random. The table gives S(Q, E) in thousandths of fm² per meV and atom, averaged over ranges of Q in 1/Å. Empty rows are skipped. Below the optical modes the scattering comes from few of the vectors, and is the least sure. Warming fills the low modes, but its thermal factor also weakens every one-phonon line, so the warm spectrum can lie under the cold one at high energies.

| Energy (meV) | 20 K, Q 0 to 2 | 20 K, Q 2 to 4 | 20 K, Q 4 to 6 | 20 K, Q 6 to 8 | 20 K, Q 8 to 10 | 300 K, Q 2 to 10 |
| --- | --- | --- | --- | --- | --- | --- |
| 0.0 to 2.6 | 0.7 | 7.8 | 27.5 | 35.6 | 51.7 | 159.8 |
| 2.6 to 5.2 | 3.2 | 29.3 | 76.2 | 118.9 | 169.2 | 279.6 |
| 5.2 to 7.8 | 5.4 | 48.9 | 127.0 | 207.1 | 293.0 | 308.2 |
| 7.8 to 10.4 | 5.0 | 49.1 | 124.4 | 214.1 | 307.3 | 256.8 |
| 10.4 to 13.0 | 5.2 | 49.4 | 123.8 | 222.9 | 318.9 | 226.1 |
| 13.0 to 15.6 | 4.2 | 37.4 | 96.0 | 169.0 | 241.0 | 151.9 |
| 15.6 to 18.2 | 4.4 | 36.1 | 93.9 | 165.7 | 238.3 | 136.2 |
| 18.2 to 20.8 | 3.3 | 24.3 | 64.0 | 117.7 | 168.4 | 89.9 |
| 20.8 to 23.4 | 3.1 | 20.9 | 55.3 | 100.5 | 143.3 | 72.6 |
| 23.4 to 26.0 | 2.8 | 17.5 | 46.4 | 83.9 | 122.7 | 57.9 |
| 26.0 to 28.6 | 2.6 | 15.3 | 39.5 | 72.6 | 106.8 | 49.3 |
| 28.6 to 31.2 | 2.6 | 15.4 | 40.0 | 72.2 | 107.6 | 48.3 |
| 31.2 to 33.9 | 1.8 | 10.4 | 27.2 | 48.9 | 72.0 | 32.5 |
| 33.9 to 36.5 | 1.4 | 7.8 | 21.2 | 38.6 | 55.5 | 25.7 |
| 36.5 to 39.1 | 1.0 | 6.1 | 15.9 | 28.3 | 41.9 | 20.0 |
| 39.1 to 41.7 | 0.6 | 4.5 | 11.3 | 20.9 | 30.4 | 15.1 |
| 41.7 to 44.3 | 0.5 | 3.9 | 9.2 | 16.8 | 25.4 | 12.4 |
| 44.3 to 46.9 | 0.5 | 3.4 | 8.2 | 16.1 | 23.1 | 10.9 |
| 46.9 to 49.5 | 0.4 | 2.3 | 5.8 | 11.1 | 15.7 | 7.5 |
| 49.5 to 52.1 | 0.3 | 1.7 | 4.2 | 8.0 | 11.2 | 5.3 |
| 52.1 to 54.7 | 0.2 | 0.9 | 2.0 | 3.8 | 5.4 | 2.6 |
| 54.7 to 57.3 | 0.1 | 0.6 | 1.8 | 3.0 | 4.1 | 2.0 |
| 57.3 to 59.9 | 0.1 | 0.7 | 1.9 | 3.7 | 5.0 | 2.4 |
| 59.9 to 62.5 | 0.1 | 0.9 | 2.3 | 4.6 | 5.9 | 2.9 |
| 62.5 to 65.1 | 0.1 | 0.8 | 2.0 | 3.5 | 5.3 | 2.3 |
| 65.1 to 67.7 | 0.1 | 0.5 | 1.4 | 2.5 | 3.5 | 1.6 |
| 67.7 to 70.3 | 0.2 | 1.2 | 3.4 | 6.0 | 9.3 | 4.0 |
| 70.3 to 72.9 | 0.3 | 1.3 | 3.6 | 6.2 | 9.7 | 4.1 |
| 72.9 to 75.5 | 0.1 | 0.6 | 1.7 | 2.9 | 4.5 | 1.9 |
| 75.5 to 78.1 | 0.0 | 0.0 | 0.0 | 0.0 | 0.1 | 0.0 |
| 78.1 to 80.7 | 0.1 | 1.2 | 3.0 | 5.1 | 8.5 | 3.6 |
| 80.7 to 83.3 | 0.2 | 2.7 | 6.7 | 12.1 | 19.5 | 8.4 |
| 83.3 to 85.9 | 0.3 | 3.1 | 7.6 | 13.2 | 21.5 | 9.2 |
| 85.9 to 88.5 | 0.4 | 2.4 | 6.3 | 11.0 | 18.1 | 7.7 |
| 88.5 to 91.1 | 0.5 | 2.3 | 6.2 | 10.8 | 16.9 | 7.3 |
| 91.1 to 93.7 | 0.5 | 2.0 | 5.2 | 9.6 | 14.7 | 6.3 |
| 93.7 to 96.4 | 0.6 | 3.0 | 6.9 | 12.5 | 19.6 | 8.4 |
| 96.4 to 99.0 | 0.3 | 1.9 | 4.4 | 8.0 | 12.1 | 5.2 |
| 99.0 to 101.6 | 0.1 | 0.6 | 1.4 | 2.8 | 4.4 | 1.8 |

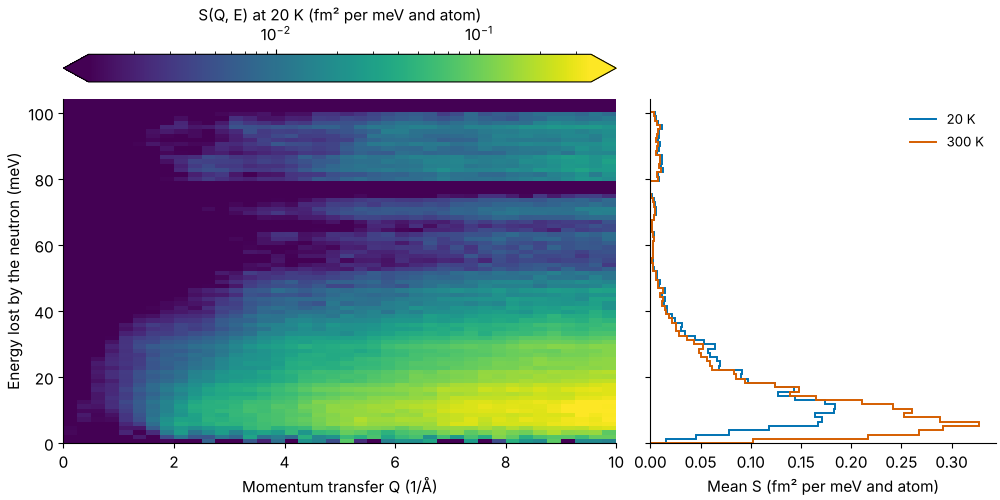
The coherent one-phonon scattering by a powder of S5 at 20 K (left, on a logarithmic scale), and its mean over Q from 2 to 10 1/Å at two temperatures (right). The speckle comes from sampling 100 vectors in each shell of Q.

These are the peaks of the mean spectrum at 20 K. A peak is a bin, 1.30 meV wide, that stands over three combined standard errors above the dip between it and any higher one. The search starts after the first bin that lies wholly above 0.1 THz, and at most the ten highest are listed.

| Energy (meV) | THz | S (fm² per meV and atom) | Standard error of S over ten batches of directions |
| --- | --- | --- | --- |
| 11.1 | 2.68 | 0.1836 | ±0.0018 |
| 16.3 | 3.94 | 0.1431 | ±0.0016 |
| 29.3 | 7.08 | 0.0645 | ±0.0007 |
| 46.2 | 11.18 | 0.0142 | ±0.0002 |
| 61.8 | 14.95 | 0.0039 | ±0.0001 |
| 69.7 | 16.84 | 0.0060 | ±0.0001 |
| 80.1 | 19.36 | 0.0089 | ±0.0002 |
| 82.7 | 19.99 | 0.0129 | ±0.0002 |
| 90.5 | 21.88 | 0.0100 | ±0.0002 |
| 95.7 | 23.14 | 0.0120 | ±0.0003 |

### Limits

As a test, six supercells were drawn from the harmonic phonons' own distribution of displacements, with zero-point motion. This is the rms force that the harmonic constants miss in them, as a share of the whole, at the first of 100, 300 and 600 K where it passes 40%. A large share need not shift an element's mean frequency much.

| T (K) | All atoms of S5 | O | Al | S | Cl | Ca |
| --- | --- | --- | --- | --- | --- | --- |
| 600 | 29% | 24% | 25% | 29% | 43% | 41% |

The bars cover the sampling alone. Incoherent scattering, absorption, scattering by several phonons and the modes' widths are left out, as is which Q and E an instrument can reach. For Cl in S5 43% of the rms force isn't harmonic at 600 K, so that element's motion is rough from there. No separate long-range electric term is added to the phonons, so the splitting of longitudinal from transverse optical modes is missing at Γ and rough near it.

## Powder patterns and thermal motion of polymorph S5

DFT here is VASP in r²SCAN+rVV10.

The phonons here are calculated in the learned interatomic potential that was used for the structure search.

A powder pattern is how a laboratory would recognise the phase. The lines' places follow from the cell by Bragg's law, λ = 2d sin θ, and their strengths from the structure factor F = Σ f·exp(−2π² g·U·g)·exp(2πi g·r), summed over the atoms. Here g is the reciprocal vector of length 1/d, r an atom's place, U its tensor of mean square displacements, and f its scattering strength. For X-rays f starts at the atomic number and falls with sin θ/λ, and for neutrons it's a fixed length, which doesn't grow with the atomic number. Both come from standard tables for neutral, natural atoms. The wavelength is set to λ = 1.5406 Å (copper Kα₁) throughout.

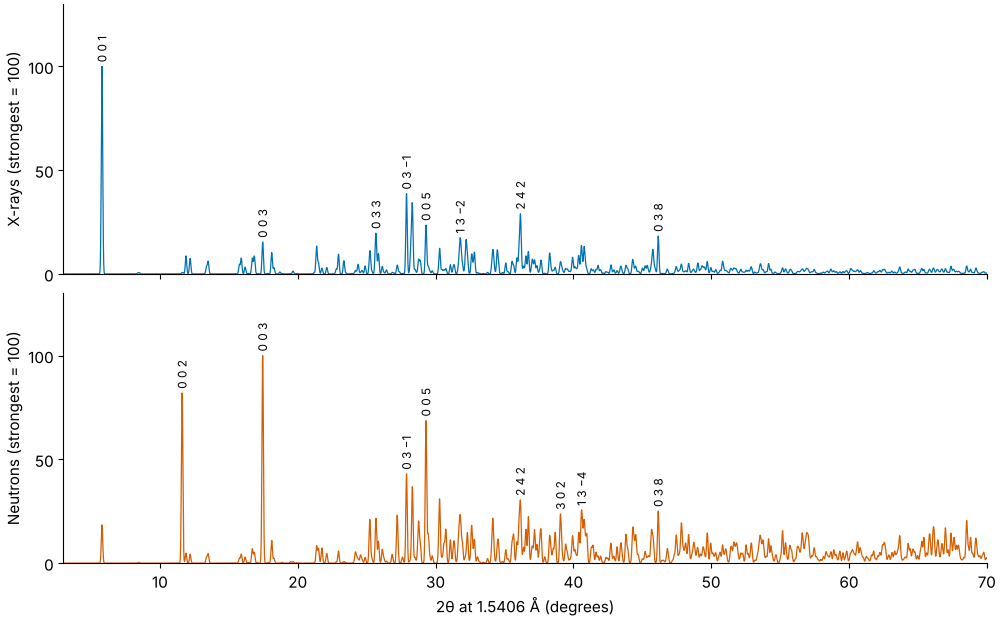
The calculated powder pattern of S5, for X-rays (top) and neutrons (bottom). Lines are given a full width of 0.12°, and some strong peaks are labelled, in the conventional cell of S5, by the reflection that adds the most at their top.

### Polymorph S5

DFT's static cell, in P1, has a = 7.403, b = 11.361 and c = 16.098 Å, with α = 70.1°, β = 86.1° and γ = 77.5°. The thermal strain comes from the learned potential's phonons in twelve strained cells. To first order it is the elastic compliance times Σ E·γ/V, where E is a mode's energy with its zero-point part, γ its Grüneisen tensor and V the volume. At 300 K that gives 0.32%, 0.41% and 0.42% along a, b and c. The cell then has a = 7.427, b = 11.407 and c = 16.165 Å, with α = 70.4°, β = 85.7° and γ = 77.5°, which is 1.3% larger in volume. The fractional coordinates are left as DFT's.

#### Thermal motion

An atom of mass m has U = Σ E·e·e*/(m·ω²), averaged over the mesh's wave vectors and summed over the branches, where E is a mode's energy with its zero-point part and e the atom's part of its eigenvector. These come from the learned potential's harmonic phonons, on a mesh of 10×6×4. A finite mesh misses a little of the longest waves' motion. At 300 K the distinct sites have the following, in Å², with B = 8π²U for the mean.

| Element and Wyckoff letter | x | y | z | Least U | Middle | Greatest | Mean U | B |
| --- | --- | --- | --- | --- | --- | --- | --- | --- |
| O a | 0.2475 | 0.2675 | 0.0118 | 0.0053 | 0.0061 | 0.0135 | 0.0083 | 0.66 |
| O a | 0.2384 | 0.7867 | 0.9730 | 0.0051 | 0.0058 | 0.0115 | 0.0075 | 0.59 |
| O a | 0.9164 | 0.6956 | 0.9812 | 0.0054 | 0.0057 | 0.0116 | 0.0076 | 0.60 |
| O a | 0.9186 | 0.1885 | 0.0007 | 0.0052 | 0.0059 | 0.0161 | 0.0091 | 0.72 |
| O a | 0.5782 | 0.6003 | 0.0216 | 0.0050 | 0.0057 | 0.0122 | 0.0077 | 0.60 |
| O a | 0.5761 | 0.1193 | 0.9730 | 0.0052 | 0.0059 | 0.0140 | 0.0084 | 0.66 |
| O a | 0.2529 | 0.0324 | 0.9735 | 0.0052 | 0.0058 | 0.0124 | 0.0078 | 0.62 |
| O a | 0.2539 | 0.5139 | 0.0148 | 0.0050 | 0.0058 | 0.0120 | 0.0076 | 0.60 |
| O a | 0.9119 | 0.9332 | 0.0156 | 0.0051 | 0.0057 | 0.0123 | 0.0077 | 0.61 |
| O a | 0.9270 | 0.4569 | 0.9504 | 0.0053 | 0.0064 | 0.0120 | 0.0079 | 0.62 |
| O a | 0.5861 | 0.3624 | 0.9851 | 0.0053 | 0.0059 | 0.0124 | 0.0079 | 0.62 |
| O a | 0.5841 | 0.8464 | 0.0163 | 0.0052 | 0.0058 | 0.0119 | 0.0076 | 0.60 |
| Al a | 0.9952 | 0.8455 | 0.9404 | 0.0051 | 0.0056 | 0.0094 | 0.0067 | 0.53 |
| Al a | 0.0507 | 0.0276 | 0.0404 | 0.0048 | 0.0055 | 0.0099 | 0.0068 | 0.53 |
| Al a | 0.0593 | 0.5777 | 0.9397 | 0.0050 | 0.0056 | 0.0090 | 0.0065 | 0.51 |
| Al a | 0.0064 | 0.3005 | 0.0346 | 0.0050 | 0.0059 | 0.0110 | 0.0073 | 0.57 |
| Al a | 0.3366 | 0.1788 | 0.9387 | 0.0051 | 0.0055 | 0.0109 | 0.0072 | 0.57 |
| Al a | 0.3831 | 0.3486 | 0.0540 | 0.0052 | 0.0056 | 0.0097 | 0.0068 | 0.54 |
| Al a | 0.3863 | 0.9004 | 0.9428 | 0.0049 | 0.0056 | 0.0090 | 0.0065 | 0.51 |
| Al a | 0.3349 | 0.6295 | 0.0489 | 0.0050 | 0.0054 | 0.0090 | 0.0065 | 0.51 |
| Al a | 0.6734 | 0.5079 | 0.9518 | 0.0051 | 0.0055 | 0.0115 | 0.0074 | 0.58 |
| Al a | 0.7225 | 0.6832 | 0.0569 | 0.0050 | 0.0058 | 0.0093 | 0.0067 | 0.53 |
| Al a | 0.7076 | 0.2429 | 0.9387 | 0.0048 | 0.0060 | 0.0113 | 0.0074 | 0.58 |
| Al a | 0.6708 | 0.9613 | 0.0476 | 0.0050 | 0.0055 | 0.0101 | 0.0069 | 0.54 |
| S a | 0.7981 | 0.6278 | 0.1944 | 0.0083 | 0.0110 | 0.0128 | 0.0107 | 0.84 |
| S a | 0.9198 | 0.9713 | 0.8067 | 0.0084 | 0.0124 | 0.0166 | 0.0125 | 0.99 |
| S a | 0.6588 | 0.9511 | 0.1845 | 0.0077 | 0.0106 | 0.0169 | 0.0117 | 0.93 |
| S a | 0.1268 | 0.6641 | 0.8011 | 0.0078 | 0.0099 | 0.0141 | 0.0106 | 0.84 |
| S a | 0.1148 | 0.9951 | 0.1759 | 0.0079 | 0.0122 | 0.0178 | 0.0126 | 1.00 |
| S a | 0.2934 | 0.3024 | 0.8030 | 0.0083 | 0.0114 | 0.0195 | 0.0131 | 1.03 |
| S a | 0.8910 | 0.3537 | 0.1447 | 0.0080 | 0.0136 | 0.0165 | 0.0127 | 1.00 |
| S a | 0.4455 | 0.9652 | 0.8040 | 0.0086 | 0.0113 | 0.0175 | 0.0125 | 0.98 |
| S a | 0.4207 | 0.2686 | 0.1961 | 0.0089 | 0.0106 | 0.0151 | 0.0115 | 0.91 |
| S a | 0.6223 | 0.6235 | 0.8155 | 0.0092 | 0.0107 | 0.0151 | 0.0117 | 0.92 |
| S a | 0.2819 | 0.6241 | 0.1836 | 0.0085 | 0.0117 | 0.0173 | 0.0125 | 0.99 |
| S a | 0.7597 | 0.3135 | 0.7996 | 0.0077 | 0.0118 | 0.0270 | 0.0155 | 1.22 |
| Cl a | 0.2671 | 0.7663 | 0.3710 | 0.0155 | 0.0178 | 0.0204 | 0.0179 | 1.41 |
| Cl a | 0.7752 | 0.3678 | 0.3888 | 0.0122 | 0.0179 | 0.0257 | 0.0186 | 1.47 |
| Cl a | 0.6412 | 0.0186 | 0.3904 | 0.0109 | 0.0161 | 0.0456 | 0.0242 | 1.91 |
| Cl a | 0.0083 | 0.1835 | 0.5988 | 0.0150 | 0.0163 | 0.0605 | 0.0306 | 2.42 |
| Cl a | 0.7717 | 0.6753 | 0.4010 | 0.0152 | 0.0169 | 0.0242 | 0.0188 | 1.48 |
| Cl a | 0.9801 | 0.8793 | 0.5875 | 0.0140 | 0.0170 | 0.0216 | 0.0175 | 1.38 |
| Cl a | 0.5916 | 0.4280 | 0.5887 | 0.0135 | 0.0218 | 0.0306 | 0.0220 | 1.73 |
| Cl a | 0.0914 | 0.5471 | 0.6127 | 0.0138 | 0.0209 | 0.0325 | 0.0224 | 1.77 |
| Cl a | 0.0782 | 0.1281 | 0.3561 | 0.0107 | 0.0211 | 0.0247 | 0.0189 | 1.49 |
| Cl a | 0.5365 | 0.0930 | 0.5964 | 0.0120 | 0.0195 | 0.0293 | 0.0203 | 1.60 |
| Cl a | 0.2356 | 0.4376 | 0.4017 | 0.0141 | 0.0165 | 0.0569 | 0.0292 | 2.30 |
| Cl a | 0.4762 | 0.7881 | 0.6174 | 0.0152 | 0.0174 | 0.0214 | 0.0180 | 1.42 |
| Ca a | 0.7356 | 0.8411 | 0.7235 | 0.0101 | 0.0148 | 0.0234 | 0.0161 | 1.27 |
| Ca a | 0.9897 | 0.7656 | 0.2574 | 0.0107 | 0.0128 | 0.0192 | 0.0142 | 1.12 |
| Ca a | 0.9383 | 0.4450 | 0.5133 | 0.0122 | 0.0154 | 0.0221 | 0.0165 | 1.31 |
| Ca a | 0.8217 | 0.1131 | 0.4868 | 0.0100 | 0.0150 | 0.0215 | 0.0155 | 1.22 |
| Ca a | 0.2099 | 0.9306 | 0.6926 | 0.0124 | 0.0154 | 0.0373 | 0.0217 | 1.71 |
| Ca a | 0.7940 | 0.1318 | 0.2345 | 0.0108 | 0.0133 | 0.0154 | 0.0132 | 1.04 |
| Ca a | 0.6074 | 0.1807 | 0.7249 | 0.0085 | 0.0166 | 0.0201 | 0.0151 | 1.19 |
| Ca a | 0.3686 | 0.0012 | 0.2890 | 0.0088 | 0.0110 | 0.0213 | 0.0137 | 1.08 |
| Ca a | 0.4329 | 0.5363 | 0.7137 | 0.0104 | 0.0129 | 0.0229 | 0.0154 | 1.22 |
| Ca a | 0.1014 | 0.4053 | 0.2569 | 0.0105 | 0.0138 | 0.0178 | 0.0140 | 1.11 |
| Ca a | 0.9673 | 0.4816 | 0.7777 | 0.0081 | 0.0107 | 0.0180 | 0.0123 | 0.97 |
| Ca a | 0.5187 | 0.5899 | 0.3217 | 0.0110 | 0.0159 | 0.0208 | 0.0159 | 1.25 |

| T (K) | Mean U of O | Mean U of Al | Mean U of S | Mean U of Cl | Mean U of Ca |
| --- | --- | --- | --- | --- | --- |
| 0 | 0.0029 | 0.0021 | 0.0030 | 0.0041 | 0.0031 |
| 100 | 0.0040 | 0.0032 | 0.0050 | 0.0081 | 0.0059 |
| 200 | 0.0058 | 0.0049 | 0.0085 | 0.0147 | 0.0105 |
| 300 | 0.0079 | 0.0069 | 0.0123 | 0.0215 | 0.0153 |
| 400 | 0.0101 | 0.0089 | 0.0162 | 0.0285 | 0.0202 |
| 600 | 0.0147 | 0.0131 | 0.0240 | 0.0425 | 0.0301 |
| 900 | 0.0217 | 0.0194 | 0.0358 | 0.0636 | 0.0450 |

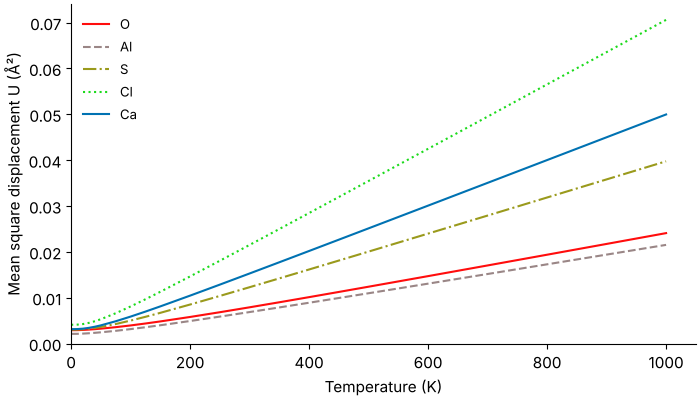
The harmonic mean square displacement along one direction in S5, averaged over directions and over each element's atoms. What remains at 0 K is zero-point motion.

#### The strongest X-ray line, worked through

For 0 0 1, d = 15.2278 Å, so 2θ = 5.80° and sin θ/λ = 0.0328 per Å. Each element's sum is over its atoms in the calculated cell of 60, and holds their phases and thermal factors.

| Element | f (electrons) | Sum, real part | Imaginary part |
| --- | --- | --- | --- |
| O | 7.91 | 11.859 | −0.513 |
| Al | 12.75 | 11.327 | −0.390 |
| S | 15.77 | 4.569 | −0.246 |
| Cl | 16.79 | −9.297 | 0.425 |
| Ca | 19.58 | −3.389 | −0.005 |

Adding f times each sum gives |F| = 88.0 electrons. The line's strength is |F|² times the number of equivalent reflections, 2, times the Lorentz and polarisation factor (1 + cos²2θ)/(sin²θ·cos θ) = 778.6. Neutrons have the same form without the factor 1 + cos²2θ.

#### Lines

From 2θ = 3.1° to 70°, 518 distinct reflections reach 1% of the strongest for X-rays or for neutrons. These are the 150 strongest. Reflections that overlap are listed apart.

| h k l | d (Å) | 2θ (°) | Equivalents | X-ray F (electrons) | X-ray strength (strongest = 100) | Neutron F (fm) | Neutron strength (strongest = 100) |
| --- | --- | --- | --- | --- | --- | --- | --- |
| 0 0 1 | 15.2278 | 5.80 | 2 | 88.0 | 100.0 | 16.0 | 18.5 |
| 0 0 2 | 7.6139 | 11.61 | 2 | 13.4 | 0.6 | 67.1 | 81.9 |
| 0 1 2 | 7.4348 | 11.89 | 2 | 53.4 | 8.7 | 16.6 | 4.8 |
| 1 0 0 | 7.2516 | 12.20 | 2 | 50.9 | 7.5 | 16.2 | 4.4 |
| 1 0 1 | 6.5524 | 13.50 | 2 | 49.8 | 5.8 | 18.0 | 4.4 |
| 0 2 1 | 5.5679 | 15.90 | 2 | 66.9 | 7.5 | 21.0 | 4.3 |
| 0 1 3 | 5.3032 | 16.70 | 2 | 70.1 | 7.5 | 27.8 | 6.9 |
| 0 2 0 | 5.2604 | 16.84 | 2 | 62.6 | 5.9 | 17.6 | 2.7 |
| 0 0 3 | 5.0759 | 17.46 | 2 | 105.3 | 15.4 | 110.9 | 100.0 |
| 1 −1 1 | 4.8939 | 18.11 | 2 | 89.6 | 10.3 | 38.0 | 10.9 |
| 1 0 −3 | 4.1544 | 21.37 | 2 | 116.5 | 12.4 | 38.3 | 8.0 |
| −1 1 3 | 4.0819 | 21.76 | 2 | 53.0 | 2.5 | 37.0 | 7.2 |
| −1 2 2 | 3.8704 | 22.96 | 2 | 109.7 | 9.5 | 35.1 | 5.9 |
| 0 0 4 | 3.8070 | 23.35 | 2 | 91.5 | 6.4 | 13.4 | 0.8 |
| 1 1 4 | 3.6470 | 24.39 | 2 | 81.2 | 4.6 | 19.4 | 1.6 |
| 2 0 1 | 3.5288 | 25.22 | 2 | 72.8 | 3.4 | 58.1 | 13.4 |
| 1 2 4 | 3.5230 | 25.26 | 2 | 91.5 | 5.4 | 35.0 | 4.8 |
| 2 1 −1 | 3.4727 | 25.63 | 2 | 103.1 | 6.6 | 32.4 | 4.0 |
| 0 3 3 | 3.4658 | 25.68 | 2 | 135.1 | 11.4 | 68.7 | 18.2 |
| 1 −1 3 | 3.4427 | 25.86 | 2 | 109.3 | 7.3 | 43.9 | 7.3 |
| 2 0 2 | 3.2762 | 27.20 | 2 | 57.6 | 1.8 | 61.4 | 13.0 |
| 2 0 −2 | 3.2709 | 27.24 | 2 | 72.0 | 2.9 | 60.1 | 12.4 |
| 0 3 −1 | 3.1958 | 27.89 | 2 | 271.8 | 38.7 | 114.4 | 43.0 |
| 2 1 −2 | 3.1618 | 28.20 | 2 | 143.9 | 10.6 | 17.1 | 0.9 |
| 2 1 3 | 3.1507 | 28.30 | 2 | 226.4 | 26.0 | 82.0 | 21.5 |
| 1 3 −1 | 3.1470 | 28.34 | 2 | 107.6 | 5.9 | 72.3 | 16.7 |
| 1 3 4 | 3.1005 | 28.77 | 2 | 110.6 | 6.0 | 68.1 | 14.4 |
| 2 −1 1 | 3.0994 | 28.78 | 2 | 37.7 | 0.7 | 38.2 | 4.5 |
| 2 2 3 | 3.0877 | 28.89 | 2 | 106.9 | 5.6 | 54.5 | 9.1 |
| 0 0 5 | 3.0456 | 29.30 | 2 | 215.1 | 21.8 | 148.4 | 65.9 |
| −1 3 2 | 3.0280 | 29.47 | 2 | 84.5 | 3.3 | 65.8 | 12.8 |
| 2 0 3 | 2.9533 | 30.24 | 2 | 54.3 | 1.3 | 49.0 | 6.8 |
| 2 0 −3 | 2.9475 | 30.30 | 2 | 163.0 | 11.7 | 98.6 | 27.3 |
| 2 3 1 | 2.9193 | 30.60 | 2 | 65.4 | 1.8 | 54.4 | 8.1 |
| −1 3 3 | 2.9065 | 30.74 | 2 | 53.2 | 1.2 | 58.7 | 9.4 |
| 1 −1 4 | 2.9035 | 30.77 | 2 | 57.1 | 1.4 | 48.8 | 6.5 |
| −1 1 5 | 2.8760 | 31.07 | 2 | 96.8 | 3.9 | 58.1 | 9.0 |
| −2 1 3 | 2.8570 | 31.28 | 2 | 78.8 | 2.5 | 45.8 | 5.5 |
| 0 3 −2 | 2.8497 | 31.36 | 2 | 94.0 | 3.6 | 57.8 | 8.8 |
| 2 3 0 | 2.8240 | 31.66 | 2 | 79.1 | 2.5 | 56.0 | 8.1 |
| 2 1 −3 | 2.8198 | 31.71 | 2 | 75.5 | 2.3 | 45.3 | 5.3 |
| 1 3 −2 | 2.8145 | 31.77 | 2 | 174.0 | 12.0 | 77.0 | 15.2 |
| 2 2 4 | 2.8082 | 31.84 | 2 | 139.3 | 7.7 | 66.9 | 11.4 |
| 0 3 5 | 2.7987 | 31.95 | 2 | 103.8 | 4.2 | 59.3 | 8.9 |
| −2 2 1 | 2.7765 | 32.21 | 2 | 194.4 | 14.5 | 33.6 | 2.8 |
| 1 3 5 | 2.7681 | 32.32 | 2 | 136.9 | 7.2 | 75.0 | 14.0 |
| 1 −3 1 | 2.7433 | 32.62 | 2 | 148.2 | 8.2 | 81.6 | 16.3 |
| −2 2 2 | 2.7263 | 32.82 | 2 | 161.1 | 9.6 | 64.5 | 10.0 |
| 2 0 −4 | 2.6228 | 34.16 | 2 | 145.5 | 7.2 | 80.9 | 14.7 |
| −2 2 3 | 2.5995 | 34.47 | 2 | 175.6 | 10.2 | 52.0 | 6.0 |
| −2 1 4 | 2.5935 | 34.56 | 2 | 114.6 | 4.3 | 65.2 | 9.3 |
| 1 1 6 | 2.5552 | 35.09 | 2 | 129.2 | 5.3 | 55.0 | 6.5 |
| 0 3 −3 | 2.5239 | 35.54 | 2 | 127.9 | 5.1 | 58.8 | 7.2 |
| 1 −3 2 | 2.5152 | 35.67 | 2 | 109.6 | 3.7 | 78.3 | 12.7 |
| 2 1 −4 | 2.4990 | 35.91 | 2 | 146.0 | 6.5 | 62.8 | 8.1 |
| 2 1 5 | 2.4892 | 36.05 | 2 | 166.5 | 8.3 | 82.7 | 13.9 |
| 2 4 2 | 2.4823 | 36.16 | 2 | 291.0 | 25.3 | 112.9 | 25.7 |
| −1 1 6 | 2.4672 | 36.38 | 2 | 109.8 | 3.6 | 58.5 | 6.8 |
| 2 4 1 | 2.4557 | 36.56 | 2 | 154.3 | 6.9 | 81.0 | 13.0 |
| 2 4 3 | 2.4441 | 36.74 | 2 | 157.1 | 7.1 | 94.2 | 17.4 |
| −1 4 2 | 2.4293 | 36.97 | 2 | 97.3 | 2.7 | 48.3 | 4.5 |
| −2 2 4 | 2.4250 | 37.04 | 2 | 142.6 | 5.8 | 53.5 | 5.5 |
| 3 0 0 | 2.4172 | 37.17 | 2 | 79.6 | 1.8 | 54.9 | 5.8 |
| 2 3 5 | 2.4156 | 37.19 | 2 | 125.2 | 4.4 | 70.0 | 9.4 |
| −1 4 1 | 2.4053 | 37.36 | 2 | 108.9 | 3.3 | 62.2 | 7.4 |
| −1 4 3 | 2.3928 | 37.56 | 2 | 35.0 | 0.3 | 57.5 | 6.2 |
| 3 0 1 | 2.3881 | 37.64 | 2 | 51.2 | 0.7 | 51.5 | 5.0 |
| 3 0 −1 | 2.3865 | 37.66 | 2 | 126.6 | 4.4 | 63.6 | 7.6 |
| 2 4 4 | 2.3497 | 38.27 | 2 | 179.8 | 8.5 | 66.6 | 8.1 |
| −2 3 1 | 2.3475 | 38.31 | 2 | 76.3 | 1.5 | 50.3 | 4.6 |
| −2 1 5 | 2.3347 | 38.53 | 2 | 71.7 | 1.3 | 52.5 | 5.0 |
| 1 −4 0 | 2.3256 | 38.69 | 2 | 105.0 | 2.8 | 89.1 | 14.2 |
| 3 0 2 | 2.3053 | 39.04 | 2 | 99.7 | 2.5 | 78.2 | 10.8 |
| −1 4 4 | 2.3033 | 39.08 | 2 | 79.5 | 1.6 | 53.7 | 5.1 |
| 3 0 −2 | 2.3025 | 39.09 | 2 | 76.2 | 1.5 | 67.6 | 8.0 |
| 1 −3 3 | 2.2829 | 39.44 | 2 | 91.4 | 2.1 | 67.2 | 7.8 |
| −3 1 1 | 2.2559 | 39.93 | 2 | 135.2 | 4.4 | 53.9 | 4.9 |
| 3 3 2 | 2.2534 | 39.98 | 2 | 93.1 | 2.1 | 52.7 | 4.7 |
| −2 2 5 | 2.2319 | 40.38 | 2 | 184.0 | 7.9 | 82.2 | 11.2 |
| 2 3 −3 | 2.2289 | 40.44 | 2 | 79.2 | 1.5 | 55.4 | 5.1 |
| 1 3 −4 | 2.2215 | 40.58 | 2 | 218.4 | 11.1 | 106.2 | 18.5 |
| 2 4 5 | 2.2169 | 40.67 | 2 | 67.2 | 1.0 | 81.1 | 10.8 |
| 3 −1 1 | 2.2115 | 40.77 | 2 | 140.1 | 4.5 | 69.5 | 7.9 |
| 2 1 6 | 2.2105 | 40.79 | 2 | 188.7 | 8.1 | 80.7 | 10.6 |
| 1 −4 1 | 2.2057 | 40.88 | 2 | 90.5 | 1.9 | 53.0 | 4.6 |
| 0 3 7 | 2.2001 | 40.99 | 2 | 58.5 | 0.8 | 67.5 | 7.4 |
| −1 4 5 | 2.1772 | 41.44 | 2 | 64.5 | 0.9 | 62.7 | 6.2 |
| 1 −1 6 | 2.1668 | 41.65 | 2 | 95.5 | 2.0 | 56.2 | 4.9 |
| 2 −1 5 | 2.1144 | 42.73 | 2 | 106.8 | 2.4 | 61.1 | 5.6 |
| 2 4 −2 | 2.0936 | 43.18 | 2 | 89.3 | 1.6 | 73.0 | 7.8 |
| 2 0 6 | 2.0812 | 43.45 | 2 | 108.8 | 2.4 | 69.9 | 7.1 |
| 2 4 6 | 2.0653 | 43.80 | 2 | 120.5 | 2.8 | 75.1 | 8.1 |
| 1 −4 2 | 2.0636 | 43.84 | 2 | 46.0 | 0.4 | 61.4 | 5.4 |
| 3 4 2 | 2.0585 | 43.95 | 2 | 103.3 | 2.1 | 61.8 | 5.4 |
| 3 4 1 | 2.0432 | 44.30 | 2 | 162.6 | 5.0 | 84.6 | 10.1 |
| 3 0 −4 | 2.0387 | 44.40 | 2 | 42.9 | 0.3 | 61.8 | 5.4 |
| −1 3 7 | 2.0334 | 44.52 | 2 | 117.8 | 2.6 | 74.6 | 7.8 |
| −1 4 6 | 2.0326 | 44.54 | 2 | 55.0 | 0.6 | 57.5 | 4.6 |
| −1 5 3 | 2.0040 | 45.21 | 2 | 135.9 | 3.4 | 59.5 | 4.8 |
| 1 3 −5 | 1.9851 | 45.67 | 2 | 105.3 | 2.0 | 93.2 | 11.6 |
| 2 1 −6 | 1.9814 | 45.76 | 2 | 223.3 | 8.8 | 72.6 | 7.0 |
| −1 5 1 | 1.9788 | 45.82 | 2 | 153.3 | 4.1 | 67.7 | 6.1 |
| 0 3 8 | 1.9650 | 46.16 | 2 | 323.1 | 18.1 | 134.7 | 23.7 |
| 2 4 −3 | 1.9383 | 46.83 | 2 | 93.5 | 1.5 | 64.0 | 5.2 |
| 1 −1 7 | 1.9135 | 47.48 | 2 | 122.4 | 2.4 | 88.7 | 9.8 |
| −1 1 8 | 1.9003 | 47.83 | 2 | 90.6 | 1.3 | 72.3 | 6.4 |
| 1 6 3 | 1.8992 | 47.86 | 2 | 113.7 | 2.1 | 93.8 | 10.8 |
| 3 0 5 | 1.8952 | 47.96 | 2 | 59.5 | 0.6 | 69.1 | 5.9 |
| 1 6 4 | 1.8804 | 48.36 | 2 | 180.0 | 5.1 | 105.1 | 13.4 |
| 2 0 7 | 1.8671 | 48.73 | 2 | 96.2 | 1.4 | 77.2 | 7.1 |
| 0 6 3 | 1.8560 | 49.04 | 2 | 177.6 | 4.8 | 68.6 | 5.6 |
| 4 2 0 | 1.8326 | 49.71 | 2 | 188.4 | 5.2 | 100.0 | 11.6 |
| 2 4 8 | 1.7615 | 51.86 | 2 | 54.5 | 0.4 | 67.3 | 4.9 |
| −1 4 8 | 1.7405 | 52.54 | 2 | 75.2 | 0.7 | 70.2 | 5.2 |
| 1 −2 7 | 1.7298 | 52.89 | 2 | 140.1 | 2.5 | 77.1 | 6.2 |
| 4 −1 1 | 1.7078 | 53.62 | 2 | 134.1 | 2.2 | 74.6 | 5.7 |
| 0 0 9 | 1.6920 | 54.16 | 2 | 203.1 | 5.0 | 107.5 | 11.6 |
| −4 1 3 | 1.6630 | 55.19 | 2 | 70.0 | 0.6 | 70.2 | 4.8 |
| 4 2 −3 | 1.6630 | 55.19 | 2 | 114.0 | 1.5 | 81.2 | 6.4 |
| 1 −4 5 | 1.6342 | 56.25 | 2 | 79.8 | 0.7 | 78.4 | 5.8 |
| 1 6 −2 | 1.6249 | 56.60 | 2 | 69.2 | 0.5 | 80.1 | 6.0 |
| −3 3 6 | 1.6166 | 56.91 | 2 | 120.8 | 1.6 | 95.5 | 8.5 |
| −1 6 6 | 1.6132 | 57.04 | 2 | 82.9 | 0.7 | 71.8 | 4.8 |
| 0 3 10 | 1.6020 | 57.48 | 2 | 138.5 | 2.0 | 86.3 | 6.8 |
| −1 6 7 | 1.5509 | 59.56 | 2 | 100.2 | 1.0 | 73.0 | 4.6 |
| 3 −4 2 | 1.5259 | 60.64 | 2 | 111.4 | 1.2 | 83.6 | 5.9 |
| 2 7 7 | 1.4838 | 62.55 | 2 | 127.6 | 1.4 | 74.9 | 4.5 |
| 3 −3 5 | 1.4600 | 63.69 | 2 | 183.2 | 2.8 | 119.5 | 11.2 |
| −3 4 7 | 1.4478 | 64.29 | 2 | 113.7 | 1.1 | 81.0 | 5.1 |
| −3 3 8 | 1.4449 | 64.43 | 2 | 97.6 | 0.8 | 77.4 | 4.6 |
| 4 5 7 | 1.4280 | 65.29 | 2 | 128.2 | 1.3 | 80.6 | 4.9 |
| 1 8 4 | 1.4252 | 65.43 | 2 | 149.4 | 1.8 | 123.1 | 11.4 |
| 5 4 2 | 1.4178 | 65.82 | 2 | 126.5 | 1.2 | 94.8 | 6.7 |
| 5 4 1 | 1.4127 | 66.09 | 2 | 134.5 | 1.4 | 113.8 | 9.6 |
| 3 7 0 | 1.4116 | 66.15 | 2 | 135.8 | 1.4 | 89.7 | 6.0 |
| 5 4 3 | 1.4108 | 66.19 | 2 | 86.4 | 0.6 | 98.5 | 7.2 |
| 1 8 2 | 1.4055 | 66.47 | 2 | 88.3 | 0.6 | 90.8 | 6.1 |
| 1 8 6 | 1.3962 | 66.97 | 2 | 108.0 | 0.9 | 96.8 | 6.8 |
| 5 4 0 | 1.3957 | 67.00 | 2 | 83.9 | 0.5 | 90.7 | 6.0 |
| 5 4 4 | 1.3920 | 67.20 | 2 | 90.8 | 0.6 | 84.7 | 5.2 |
| 2 4 11 | 1.3885 | 67.39 | 2 | 145.6 | 1.6 | 84.5 | 5.2 |
| −4 4 1 | 1.3838 | 67.65 | 2 | 66.2 | 0.3 | 82.2 | 4.9 |
| −4 4 3 | 1.3812 | 67.80 | 2 | 61.0 | 0.3 | 84.6 | 5.1 |
| 1 8 1 | 1.3787 | 67.93 | 2 | 111.4 | 0.9 | 96.5 | 6.7 |
| 4 −4 0 | 1.3683 | 68.52 | 2 | 160.0 | 1.8 | 111.2 | 8.7 |
| 4 5 8 | 1.3679 | 68.55 | 2 | 138.5 | 1.4 | 90.9 | 5.8 |
| 1 8 7 | 1.3656 | 68.67 | 2 | 100.1 | 0.7 | 90.3 | 5.8 |
| −4 4 4 | 1.3631 | 68.82 | 2 | 147.2 | 1.5 | 97.5 | 6.7 |
| 5 4 5 | 1.3630 | 68.83 | 2 | 93.4 | 0.6 | 86.5 | 5.3 |
| 1 6 −5 | 1.3569 | 69.18 | 2 | 129.5 | 1.2 | 91.3 | 5.8 |

### Limits

As a test, six supercells were drawn from the harmonic phonons' own distribution of displacements, with zero-point motion. This is the rms force that the harmonic constants miss in them, as a share of the whole, at the first of 100, 300 and 600 K where it passes 40%. A large share need not shift an element's mean frequency much.

| T (K) | All atoms of S5 | O | Al | S | Cl | Ca |
| --- | --- | --- | --- | --- | --- | --- |
| 600 | 29% | 24% | 25% | 29% | 43% | 41% |

Texture, absorption, anomalous scattering and diffuse scattering are left out. For Cl in S5 43% of the rms force isn't harmonic at 600 K, so that element's motion is rough from there. No separate long-range electric term is added to the phonons, so the splitting of longitudinal from transverse optical modes is missing at Γ and rough near it.

## Local structure and the atoms' vibrations of polymorph S5

The phonons here are calculated in the learned interatomic potential that was used for the structure search.

Total scattering and X-ray absorption fine structure see distances between atoms, blurred by vibration. Neighbours tend to move together, so the blur is less than their separate motions would give. For two atoms joined by the unit vector d, the mean square relative displacement is σ² = d·U₁·d + d·U₂·d − 2⟨(d·u₁)(d·u₂)⟩, where U is an atom's own mean square displacement and the last term is summed over all the phonons with their phases.

### Polymorph S5

The phonons are the learned potential's, from a supercell of 300 atoms and a mesh of 10×6×4 wave vectors. Distances are those of its static structure, with no thermal expansion.

#### Near contacts

Each row is a set of contacts that symmetry makes equal, in the first shell of its two elements. Two elements are listed if their shortest distance is within 1.25 times the larger of their nearest-neighbour distances. A shell ends at the widest gap in their distances that begins within 1.35 times the shortest. σ² is in Å². The last column is the share of the two atoms' separate motion at 300 K that their moving together removes.

| Pair | Length (Å) | In the primitive cell | σ² at 20 K | σ² at 100 K | σ² at 200 K | σ² at 300 K | σ² at 450 K | σ² at 600 K | Correlation |
| --- | --- | --- | --- | --- | --- | --- | --- | --- | --- |
| Al–O | 1.780 | 1 | 0.0024 | 0.0024 | 0.0025 | 0.0027 | 0.0031 | 0.0037 | 77% |
| Al–O | 1.782 | 1 | 0.0024 | 0.0024 | 0.0025 | 0.0027 | 0.0031 | 0.0037 | 80% |
| Al–O | 1.785 | 1 | 0.0024 | 0.0024 | 0.0025 | 0.0027 | 0.0032 | 0.0038 | 80% |
| Al–O | 1.785 | 1 | 0.0024 | 0.0024 | 0.0025 | 0.0027 | 0.0031 | 0.0037 | 73% |
| Al–O | 1.790 | 1 | 0.0024 | 0.0025 | 0.0025 | 0.0027 | 0.0032 | 0.0038 | 75% |
| Al–O | 1.791 | 1 | 0.0024 | 0.0025 | 0.0025 | 0.0027 | 0.0032 | 0.0038 | 76% |
| Al–O | 1.792 | 1 | 0.0025 | 0.0025 | 0.0026 | 0.0028 | 0.0033 | 0.0039 | 77% |
| Al–O | 1.793 | 1 | 0.0025 | 0.0025 | 0.0026 | 0.0027 | 0.0032 | 0.0039 | 74% |
| Al–O | 1.794 | 1 | 0.0025 | 0.0025 | 0.0026 | 0.0028 | 0.0032 | 0.0039 | 75% |
| Al–O | 1.794 | 1 | 0.0025 | 0.0025 | 0.0026 | 0.0028 | 0.0032 | 0.0039 | 73% |
| Al–O | 1.796 | 1 | 0.0025 | 0.0025 | 0.0026 | 0.0028 | 0.0033 | 0.0039 | 74% |
| Al–O | 1.796 | 1 | 0.0025 | 0.0025 | 0.0026 | 0.0028 | 0.0033 | 0.0039 | 79% |
| Al–O | 1.797 | 1 | 0.0025 | 0.0025 | 0.0026 | 0.0028 | 0.0033 | 0.0040 | 76% |
| Al–O | 1.799 | 1 | 0.0025 | 0.0025 | 0.0026 | 0.0029 | 0.0034 | 0.0041 | 81% |
| Al–O | 1.800 | 1 | 0.0025 | 0.0025 | 0.0026 | 0.0028 | 0.0033 | 0.0040 | 74% |
| Al–O | 1.802 | 1 | 0.0025 | 0.0026 | 0.0026 | 0.0029 | 0.0034 | 0.0041 | 78% |
| Al–O | 1.803 | 1 | 0.0025 | 0.0025 | 0.0027 | 0.0029 | 0.0035 | 0.0041 | 80% |
| Al–O | 1.803 | 1 | 0.0025 | 0.0026 | 0.0026 | 0.0029 | 0.0034 | 0.0040 | 73% |
| Al–O | 1.804 | 1 | 0.0025 | 0.0026 | 0.0027 | 0.0029 | 0.0034 | 0.0041 | 75% |
| Al–O | 1.804 | 1 | 0.0025 | 0.0026 | 0.0027 | 0.0029 | 0.0035 | 0.0042 | 75% |
| Al–O | 1.806 | 1 | 0.0025 | 0.0026 | 0.0027 | 0.0029 | 0.0035 | 0.0042 | 79% |
| Al–O | 1.807 | 1 | 0.0026 | 0.0026 | 0.0027 | 0.0030 | 0.0036 | 0.0043 | 71% |
| Al–O | 1.808 | 1 | 0.0026 | 0.0026 | 0.0027 | 0.0029 | 0.0035 | 0.0042 | 74% |
| Al–O | 1.809 | 1 | 0.0026 | 0.0026 | 0.0027 | 0.0030 | 0.0035 | 0.0042 | 78% |
| Al–O | 1.809 | 1 | 0.0026 | 0.0026 | 0.0027 | 0.0029 | 0.0035 | 0.0042 | 78% |
| Al–O | 1.811 | 1 | 0.0026 | 0.0026 | 0.0027 | 0.0030 | 0.0035 | 0.0042 | 75% |
| Al–O | 1.811 | 1 | 0.0026 | 0.0026 | 0.0027 | 0.0030 | 0.0036 | 0.0043 | 76% |
| Al–O | 1.812 | 1 | 0.0026 | 0.0026 | 0.0027 | 0.0030 | 0.0036 | 0.0043 | 73% |
| Al–O | 1.812 | 1 | 0.0026 | 0.0026 | 0.0027 | 0.0030 | 0.0036 | 0.0043 | 78% |
| Al–O | 1.813 | 1 | 0.0026 | 0.0026 | 0.0027 | 0.0030 | 0.0036 | 0.0043 | 74% |
| Al–O | 1.815 | 1 | 0.0026 | 0.0026 | 0.0028 | 0.0030 | 0.0036 | 0.0044 | 77% |
| Al–O | 1.826 | 1 | 0.0027 | 0.0027 | 0.0028 | 0.0031 | 0.0038 | 0.0046 | 72% |
| Al–O | 1.827 | 1 | 0.0027 | 0.0027 | 0.0028 | 0.0031 | 0.0038 | 0.0046 | 73% |
| Al–O | 1.830 | 1 | 0.0028 | 0.0028 | 0.0030 | 0.0033 | 0.0041 | 0.0050 | 79% |
| Al–O | 1.833 | 1 | 0.0028 | 0.0028 | 0.0029 | 0.0033 | 0.0040 | 0.0049 | 73% |
| Al–O | 1.839 | 1 | 0.0029 | 0.0029 | 0.0031 | 0.0034 | 0.0042 | 0.0052 | 71% |
| Ca–O | 2.717 | 1 | 0.0070 | 0.0099 | 0.0160 | 0.0227 | 0.0331 | 0.0437 | 22% |
| Al–S | 2.123 | 1 | 0.0020 | 0.0021 | 0.0022 | 0.0024 | 0.0030 | 0.0037 | 87% |
| Al–S | 2.136 | 1 | 0.0021 | 0.0022 | 0.0023 | 0.0026 | 0.0033 | 0.0040 | 89% |
| Al–S | 2.144 | 1 | 0.0021 | 0.0021 | 0.0023 | 0.0026 | 0.0032 | 0.0039 | 86% |
| Al–S | 2.146 | 1 | 0.0022 | 0.0022 | 0.0023 | 0.0026 | 0.0033 | 0.0041 | 88% |
| Al–S | 2.148 | 1 | 0.0021 | 0.0022 | 0.0023 | 0.0026 | 0.0032 | 0.0040 | 86% |
| Al–S | 2.155 | 1 | 0.0022 | 0.0022 | 0.0024 | 0.0027 | 0.0034 | 0.0042 | 87% |
| Al–S | 2.156 | 1 | 0.0022 | 0.0022 | 0.0023 | 0.0027 | 0.0033 | 0.0041 | 85% |
| Al–S | 2.160 | 1 | 0.0022 | 0.0022 | 0.0024 | 0.0027 | 0.0034 | 0.0042 | 85% |
| Al–S | 2.160 | 1 | 0.0022 | 0.0022 | 0.0024 | 0.0027 | 0.0034 | 0.0042 | 86% |
| Al–S | 2.165 | 1 | 0.0022 | 0.0023 | 0.0024 | 0.0028 | 0.0035 | 0.0043 | 86% |
| Al–S | 2.168 | 1 | 0.0023 | 0.0023 | 0.0024 | 0.0028 | 0.0035 | 0.0044 | 85% |
| Al–S | 2.180 | 1 | 0.0023 | 0.0024 | 0.0025 | 0.0029 | 0.0037 | 0.0046 | 84% |
| S–Cl | 3.212 | 1 | 0.0044 | 0.0053 | 0.0079 | 0.0109 | 0.0157 | 0.0207 | 60% |
| S–Cl | 3.256 | 1 | 0.0043 | 0.0053 | 0.0079 | 0.0109 | 0.0158 | 0.0207 | 53% |
| Ca–S | 2.620 | 1 | 0.0028 | 0.0030 | 0.0037 | 0.0047 | 0.0064 | 0.0083 | 72% |
| Ca–S | 2.665 | 1 | 0.0033 | 0.0034 | 0.0044 | 0.0057 | 0.0080 | 0.0104 | 78% |
| Ca–S | 2.673 | 1 | 0.0031 | 0.0033 | 0.0043 | 0.0056 | 0.0078 | 0.0101 | 69% |
| Ca–S | 2.698 | 1 | 0.0033 | 0.0036 | 0.0047 | 0.0062 | 0.0087 | 0.0113 | 70% |
| Ca–S | 2.724 | 1 | 0.0034 | 0.0037 | 0.0049 | 0.0065 | 0.0091 | 0.0118 | 66% |
| Ca–S | 2.731 | 1 | 0.0034 | 0.0038 | 0.0052 | 0.0069 | 0.0098 | 0.0128 | 63% |
| Ca–S | 2.734 | 1 | 0.0035 | 0.0038 | 0.0049 | 0.0065 | 0.0092 | 0.0120 | 64% |
| Ca–S | 2.735 | 1 | 0.0036 | 0.0039 | 0.0053 | 0.0071 | 0.0100 | 0.0131 | 69% |
| Ca–S | 2.757 | 1 | 0.0037 | 0.0041 | 0.0055 | 0.0074 | 0.0105 | 0.0137 | 62% |
| Ca–S | 2.763 | 1 | 0.0037 | 0.0040 | 0.0055 | 0.0073 | 0.0104 | 0.0136 | 72% |
| Ca–S | 2.767 | 1 | 0.0038 | 0.0043 | 0.0059 | 0.0080 | 0.0114 | 0.0150 | 69% |
| Ca–S | 2.783 | 1 | 0.0040 | 0.0045 | 0.0064 | 0.0087 | 0.0124 | 0.0162 | 73% |
| Ca–S | 2.784 | 1 | 0.0038 | 0.0042 | 0.0058 | 0.0078 | 0.0111 | 0.0145 | 62% |
| Ca–S | 2.794 | 1 | 0.0039 | 0.0045 | 0.0063 | 0.0086 | 0.0122 | 0.0160 | 65% |
| Ca–S | 2.800 | 1 | 0.0041 | 0.0047 | 0.0068 | 0.0093 | 0.0133 | 0.0174 | 68% |
| Ca–S | 2.803 | 1 | 0.0041 | 0.0047 | 0.0067 | 0.0092 | 0.0132 | 0.0173 | 67% |
| Ca–S | 2.807 | 1 | 0.0042 | 0.0048 | 0.0068 | 0.0093 | 0.0133 | 0.0174 | 68% |
| Ca–S | 2.818 | 1 | 0.0042 | 0.0047 | 0.0068 | 0.0093 | 0.0133 | 0.0175 | 61% |
| Ca–S | 2.831 | 1 | 0.0042 | 0.0049 | 0.0072 | 0.0099 | 0.0142 | 0.0186 | 60% |
| Ca–S | 2.838 | 1 | 0.0044 | 0.0050 | 0.0072 | 0.0100 | 0.0143 | 0.0188 | 64% |
| Ca–S | 2.840 | 1 | 0.0043 | 0.0050 | 0.0071 | 0.0098 | 0.0141 | 0.0186 | 57% |
| Ca–S | 2.842 | 1 | 0.0044 | 0.0050 | 0.0072 | 0.0099 | 0.0143 | 0.0188 | 56% |
| Ca–S | 2.851 | 1 | 0.0043 | 0.0050 | 0.0073 | 0.0101 | 0.0145 | 0.0191 | 57% |
| Ca–S | 2.857 | 1 | 0.0044 | 0.0053 | 0.0079 | 0.0110 | 0.0159 | 0.0209 | 52% |
| Ca–S | 2.868 | 1 | 0.0047 | 0.0058 | 0.0089 | 0.0125 | 0.0181 | 0.0238 | 56% |
| Ca–S | 2.872 | 1 | 0.0047 | 0.0056 | 0.0083 | 0.0116 | 0.0168 | 0.0221 | 60% |
| Ca–S | 2.880 | 1 | 0.0046 | 0.0056 | 0.0083 | 0.0116 | 0.0168 | 0.0222 | 56% |
| Ca–S | 2.919 | 1 | 0.0054 | 0.0065 | 0.0101 | 0.0143 | 0.0208 | 0.0275 | 54% |
| Ca–S | 2.921 | 1 | 0.0049 | 0.0060 | 0.0092 | 0.0130 | 0.0188 | 0.0248 | 50% |
| Ca–S | 2.935 | 1 | 0.0051 | 0.0064 | 0.0100 | 0.0141 | 0.0205 | 0.0271 | 43% |
| Ca–S | 2.939 | 1 | 0.0050 | 0.0065 | 0.0103 | 0.0145 | 0.0212 | 0.0280 | 43% |
| Ca–S | 2.950 | 1 | 0.0049 | 0.0062 | 0.0096 | 0.0135 | 0.0196 | 0.0259 | 42% |
| Ca–S | 2.978 | 1 | 0.0057 | 0.0078 | 0.0128 | 0.0183 | 0.0268 | 0.0354 | 42% |
| Ca–S | 3.125 | 1 | 0.0075 | 0.0145 | 0.0261 | 0.0382 | 0.0568 | 0.0754 | 16% |
| Ca–S | 3.171 | 1 | 0.0097 | 0.0188 | 0.0345 | 0.0508 | 0.0756 | 0.1005 | −8% |
| Ca–S | 3.212 | 1 | 0.0080 | 0.0143 | 0.0255 | 0.0373 | 0.0553 | 0.0735 | −5% |
| Cl–Cl | 3.305 | 1 | 0.0050 | 0.0064 | 0.0099 | 0.0140 | 0.0204 | 0.0269 | 54% |
| Ca–Cl | 2.657 | 1 | 0.0035 | 0.0039 | 0.0052 | 0.0070 | 0.0099 | 0.0130 | 79% |
| Ca–Cl | 2.661 | 1 | 0.0035 | 0.0038 | 0.0051 | 0.0068 | 0.0096 | 0.0125 | 79% |
| Ca–Cl | 2.668 | 1 | 0.0037 | 0.0040 | 0.0055 | 0.0074 | 0.0105 | 0.0137 | 78% |
| Ca–Cl | 2.699 | 1 | 0.0036 | 0.0040 | 0.0055 | 0.0074 | 0.0106 | 0.0138 | 66% |
| Ca–Cl | 2.700 | 1 | 0.0037 | 0.0042 | 0.0058 | 0.0079 | 0.0112 | 0.0147 | 68% |
| Ca–Cl | 2.701 | 1 | 0.0038 | 0.0042 | 0.0058 | 0.0078 | 0.0112 | 0.0146 | 72% |
| Ca–Cl | 2.702 | 1 | 0.0040 | 0.0044 | 0.0062 | 0.0085 | 0.0122 | 0.0160 | 72% |
| Ca–Cl | 2.711 | 1 | 0.0040 | 0.0044 | 0.0062 | 0.0085 | 0.0121 | 0.0159 | 76% |
| Ca–Cl | 2.713 | 1 | 0.0040 | 0.0045 | 0.0063 | 0.0086 | 0.0123 | 0.0162 | 72% |
| Ca–Cl | 2.719 | 1 | 0.0040 | 0.0044 | 0.0062 | 0.0085 | 0.0122 | 0.0160 | 74% |
| Ca–Cl | 2.721 | 1 | 0.0039 | 0.0045 | 0.0064 | 0.0087 | 0.0125 | 0.0164 | 67% |
| Ca–Cl | 2.723 | 1 | 0.0038 | 0.0043 | 0.0062 | 0.0084 | 0.0120 | 0.0158 | 69% |
| Ca–Cl | 2.739 | 1 | 0.0039 | 0.0045 | 0.0064 | 0.0088 | 0.0126 | 0.0165 | 68% |
| Ca–Cl | 2.744 | 1 | 0.0043 | 0.0049 | 0.0072 | 0.0100 | 0.0144 | 0.0189 | 71% |
| Ca–Cl | 2.746 | 1 | 0.0040 | 0.0046 | 0.0066 | 0.0091 | 0.0131 | 0.0172 | 67% |
| Ca–Cl | 2.749 | 1 | 0.0042 | 0.0047 | 0.0068 | 0.0093 | 0.0134 | 0.0176 | 70% |
| Ca–Cl | 2.750 | 1 | 0.0043 | 0.0049 | 0.0071 | 0.0099 | 0.0142 | 0.0187 | 73% |
| Ca–Cl | 2.755 | 1 | 0.0043 | 0.0049 | 0.0070 | 0.0097 | 0.0140 | 0.0184 | 72% |
| Ca–Cl | 2.757 | 1 | 0.0043 | 0.0050 | 0.0073 | 0.0101 | 0.0145 | 0.0191 | 67% |
| Ca–Cl | 2.759 | 1 | 0.0042 | 0.0048 | 0.0070 | 0.0096 | 0.0139 | 0.0182 | 65% |
| Ca–Cl | 2.763 | 1 | 0.0041 | 0.0047 | 0.0068 | 0.0093 | 0.0134 | 0.0176 | 59% |
| Ca–Cl | 2.764 | 1 | 0.0042 | 0.0049 | 0.0072 | 0.0100 | 0.0144 | 0.0189 | 69% |
| Ca–Cl | 2.767 | 1 | 0.0044 | 0.0051 | 0.0075 | 0.0104 | 0.0151 | 0.0198 | 64% |
| Ca–Cl | 2.777 | 1 | 0.0045 | 0.0054 | 0.0080 | 0.0112 | 0.0162 | 0.0214 | 71% |
| Ca–Cl | 2.784 | 1 | 0.0047 | 0.0055 | 0.0082 | 0.0115 | 0.0167 | 0.0219 | 68% |
| Ca–Cl | 2.829 | 1 | 0.0050 | 0.0061 | 0.0094 | 0.0133 | 0.0193 | 0.0255 | 59% |
| Ca–Cl | 2.830 | 1 | 0.0052 | 0.0064 | 0.0100 | 0.0142 | 0.0207 | 0.0273 | 55% |
| Ca–Cl | 2.839 | 1 | 0.0050 | 0.0061 | 0.0094 | 0.0133 | 0.0193 | 0.0255 | 57% |
| Ca–Cl | 2.861 | 1 | 0.0056 | 0.0078 | 0.0129 | 0.0185 | 0.0271 | 0.0359 | 58% |
| Ca–Cl | 2.865 | 1 | 0.0054 | 0.0069 | 0.0109 | 0.0155 | 0.0227 | 0.0299 | 52% |
| Ca–Cl | 2.890 | 1 | 0.0057 | 0.0075 | 0.0121 | 0.0172 | 0.0253 | 0.0334 | 51% |
| Ca–Cl | 2.918 | 1 | 0.0062 | 0.0087 | 0.0145 | 0.0208 | 0.0307 | 0.0406 | 44% |
| Ca–Cl | 2.946 | 1 | 0.0067 | 0.0096 | 0.0163 | 0.0236 | 0.0348 | 0.0461 | 34% |
| Ca–Cl | 2.954 | 1 | 0.0061 | 0.0087 | 0.0146 | 0.0210 | 0.0309 | 0.0410 | 40% |
| Ca–Cl | 2.996 | 1 | 0.0077 | 0.0132 | 0.0235 | 0.0344 | 0.0510 | 0.0678 | 22% |
| Ca–Cl | 3.026 | 1 | 0.0071 | 0.0115 | 0.0201 | 0.0293 | 0.0433 | 0.0575 | 20% |
| Ca–Cl | 3.050 | 1 | 0.0075 | 0.0119 | 0.0208 | 0.0304 | 0.0450 | 0.0597 | 24% |
| Ca–Cl | 3.128 | 1 | 0.0082 | 0.0138 | 0.0245 | 0.0359 | 0.0532 | 0.0707 | 11% |

Where a shell is narrow, a measurement sees its thermal σ² and the static variance of its lengths added together. By kind, and split at any gap of over 0.2 Å, these are:

| Pair | Contacts in the primitive cell | Mean length (Å) | Static variance (Å²) | Thermal σ² at 20 K (Å²) | At 300 K | Range of lengths (Å) | Range of σ² at 300 K |
| --- | --- | --- | --- | --- | --- | --- | --- |
| Al–O | 36 | 1.804 | 0.0002 | 0.0025 | 0.0029 | 1.780 to 1.839 | 0.0027 to 0.0034 |
| Ca–O | 1 | 2.717 | 0.0000 | 0.0070 | 0.0227 | 2.717 to 2.717 | 0.0227 to 0.0227 |
| Al–S | 12 | 2.153 | 0.0002 | 0.0022 | 0.0027 | 2.123 to 2.180 | 0.0024 to 0.0029 |
| S–Cl | 2 | 3.234 | 0.0005 | 0.0043 | 0.0109 | 3.212 to 3.256 | 0.0109 to 0.0109 |
| Ca–S | 36 | 2.841 | 0.0167 | 0.0045 | 0.0123 | 2.620 to 3.212 | 0.0047 to 0.0508 |
| Cl–Cl | 1 | 3.305 | 0.0000 | 0.0050 | 0.0140 | 3.305 to 3.305 | 0.0140 to 0.0140 |
| Ca–Cl | 38 | 2.799 | 0.0130 | 0.0048 | 0.0135 | 2.657 to 3.128 | 0.0068 to 0.0359 |

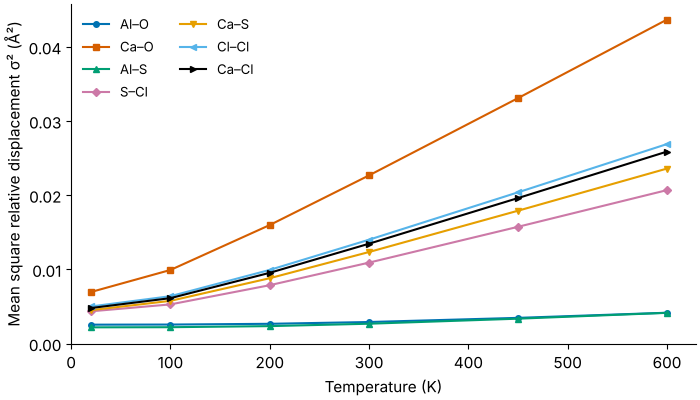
The mean σ² of each kind of near contact in S5. A stiff bond has a small value that rises slowly.

#### Pair distribution

Every pair within 13.5 Å adds a Gaussian of variance σ² at its distance. With ρᵢⱼ(r) the pairs of two elements per Å and per atom, each counted from both of its atoms, ρ the atoms per Å³ and w an element's weight, G(r) = Σ wᵢ·wⱼ·ρᵢⱼ(r)/(⟨w⟩²·r) − 4πr·ρ. Here ρ = 1/20.800. For X-rays w is taken as the atomic number, and for neutrons it is the natural element's scattering length in pymatgen's table. At 300 K, in 1/Å²:

| r (Å) | X-rays | neutrons |
| --- | --- | --- |
| 1.20 | −0.72 | −0.72 |
| 1.30 | −0.79 | −0.79 |
| 1.40 | −0.85 | −0.85 |
| 1.50 | −0.91 | −0.91 |
| 1.60 | −0.96 | −0.96 |
| 1.70 | −0.62 | −0.41 |
| 1.80 | 1.18 | 2.35 |
| 1.90 | −0.66 | −0.41 |
| 2.00 | −1.18 | −1.19 |
| 2.10 | −0.44 | −0.96 |
| 2.20 | −0.46 | −1.00 |
| 2.30 | −1.36 | −1.38 |
| 2.40 | −1.44 | −1.44 |
| 2.50 | −1.29 | −1.32 |
| 2.60 | −0.04 | −0.31 |
| 2.70 | 2.06 | 1.69 |
| 2.80 | 2.42 | 2.68 |
| 2.90 | 1.07 | 1.51 |
| 3.00 | 0.28 | 0.14 |
| 3.10 | 0.22 | −0.26 |
| 3.20 | 0.12 | −0.08 |
| 3.30 | 0.01 | 0.08 |
| 3.40 | −0.22 | −0.11 |
| 3.50 | −0.24 | −0.04 |
| 3.60 | −0.05 | 0.29 |
| 3.70 | 0.01 | 0.27 |
| 3.80 | −0.01 | 0.04 |
| 3.90 | 0.03 | −0.01 |
| 4.00 | 0.10 | 0.08 |
| 4.10 | 0.17 | 0.14 |
| 4.20 | 0.25 | 0.07 |
| 4.30 | 0.25 | −0.11 |
| 4.40 | 0.44 | 0.07 |
| 4.50 | 0.69 | 0.43 |
| 4.60 | 0.11 | −0.18 |
| 4.70 | −0.45 | −0.62 |
| 4.80 | −0.44 | −0.32 |
| 4.90 | −0.26 | −0.03 |
| 5.00 | −0.38 | −0.39 |
| 5.10 | −0.67 | −0.90 |
| 5.20 | −0.68 | −0.91 |
| 5.30 | −0.41 | −0.58 |
| 5.40 | 0.00 | −0.14 |
| 5.50 | 0.29 | 0.22 |
| 5.60 | 0.26 | 0.33 |
| 5.70 | 0.17 | 0.29 |
| 5.80 | 0.27 | 0.10 |
| 5.90 | 0.41 | 0.10 |
| 6.00 | 0.30 | 0.12 |
| 6.10 | 0.17 | 0.03 |
| 6.20 | 0.17 | −0.01 |
| 6.30 | 0.09 | −0.09 |
| 6.40 | −0.10 | −0.20 |
| 6.50 | −0.21 | −0.16 |
| 6.60 | −0.23 | 0.01 |
| 6.70 | −0.32 | 0.02 |
| 6.80 | −0.39 | −0.05 |
| 6.90 | −0.25 | 0.05 |
| 7.00 | −0.01 | 0.19 |
| 7.10 | 0.25 | 0.41 |
| 7.20 | 0.47 | 0.76 |
| 7.30 | 0.70 | 1.17 |
| 7.40 | 0.84 | 1.42 |
| 7.50 | 0.49 | 1.01 |
| 7.60 | 0.12 | 0.31 |
| 7.70 | −0.13 | −0.34 |
| 7.80 | −0.33 | −0.71 |
| 7.90 | −0.31 | −0.77 |
| 8.00 | −0.19 | −0.75 |

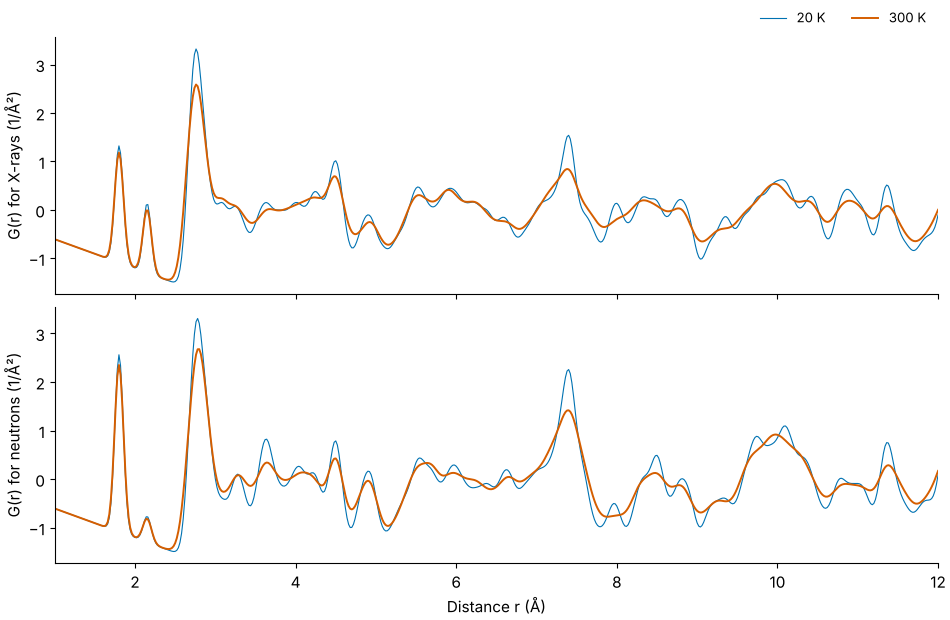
The reduced pair distribution function of S5 at 20 and 300 K, weighted for X-rays and for neutrons. The peaks' widths come from harmonic vibration alone, with no instrument's blur.

#### Kinetic energies and isotopes

An atom's kinetic energy K is half of its share of every mode's energy, and its mean force constant is its mass times its mean square angular frequency. K exceeds the classical 3kT/2 by an amount that, when hot, goes as the force constant over the mass, so among one element's sites the stiffest draws the heavy isotopes most. Modes too soft to count elsewhere are given their classical energy here. For a nominal isotope one unit heavier than the element's mean mass m, whether or not it has one, ln β = (K/kT − 3/2)/(m + 1), to first order in the mass. For the first site below at 300 K that is (59.654/25.852 − 1.5)/(16.00 + 1) = 47.50×10⁻³. Between two phases at equilibrium the difference of their 1000 ln β is the vibrational part of the fractionation, per thousand. In the heaviest elements the nucleus's size matters more.

| Element | Atoms | Nearest neighbour (Å) | K at 20 K (meV) | K at 300 K | K at 600 K | Force constant (N/m) | 1000 ln β at 300 K | At 600 K |
| --- | --- | --- | --- | --- | --- | --- | --- | --- |
| O | 1 | 1.780 | 48.624 | 59.654 | 89.250 | 310 | 47.50 | 13.31 |
| O | 1 | 1.793 | 47.469 | 58.574 | 88.558 | 291 | 45.05 | 12.52 |
| O | 1 | 1.804 | 47.248 | 58.451 | 88.490 | 289 | 44.77 | 12.44 |
| O | 1 | 1.785 | 48.644 | 59.866 | 89.408 | 315 | 47.99 | 13.48 |
| O | 1 | 1.796 | 47.874 | 58.918 | 88.780 | 297 | 45.83 | 12.77 |
| O | 1 | 1.791 | 48.019 | 59.178 | 88.952 | 302 | 46.42 | 12.97 |
| O | 1 | 1.782 | 48.518 | 59.571 | 89.202 | 309 | 47.31 | 13.25 |
| O | 1 | 1.802 | 47.271 | 58.453 | 88.487 | 289 | 44.77 | 12.44 |
| O | 1 | 1.785 | 47.903 | 59.005 | 88.835 | 299 | 46.03 | 12.83 |
| O | 1 | 1.807 | 47.013 | 57.911 | 88.093 | 277 | 43.54 | 11.99 |
| O | 1 | 1.800 | 47.708 | 58.796 | 88.701 | 295 | 45.55 | 12.68 |
| O | 1 | 1.794 | 47.252 | 58.453 | 88.489 | 289 | 44.77 | 12.44 |
| Al | 1 | 1.811 | 39.006 | 52.859 | 85.188 | 337 | 19.47 | 5.28 |
| Al | 1 | 1.782 | 41.251 | 54.473 | 86.153 | 381 | 21.70 | 5.94 |
| Al | 1 | 1.802 | 39.939 | 53.463 | 85.540 | 353 | 20.30 | 5.52 |
| Al | 1 | 1.780 | 40.427 | 54.112 | 85.958 | 372 | 21.20 | 5.81 |
| Al | 1 | 1.794 | 40.357 | 53.841 | 85.769 | 363 | 20.82 | 5.68 |
| Al | 1 | 1.797 | 39.575 | 53.222 | 85.399 | 346 | 19.97 | 5.42 |
| Al | 1 | 1.793 | 40.406 | 53.797 | 85.739 | 362 | 20.76 | 5.66 |
| Al | 1 | 1.803 | 39.858 | 53.407 | 85.507 | 351 | 20.22 | 5.50 |
| Al | 1 | 1.796 | 39.516 | 53.310 | 85.463 | 349 | 20.09 | 5.47 |
| Al | 1 | 1.796 | 39.127 | 52.947 | 85.244 | 339 | 19.59 | 5.31 |
| Al | 1 | 1.785 | 40.858 | 54.234 | 86.005 | 374 | 21.37 | 5.84 |
| Al | 1 | 1.794 | 39.997 | 53.557 | 85.601 | 356 | 20.43 | 5.56 |
| S | 1 | 2.160 | 22.846 | 44.102 | 80.332 | 143 | 6.23 | 1.62 |
| S | 1 | 2.168 | 21.995 | 43.777 | 80.158 | 134 | 5.85 | 1.52 |
| S | 1 | 2.160 | 22.762 | 44.185 | 80.379 | 146 | 6.33 | 1.65 |
| S | 1 | 2.180 | 22.210 | 43.814 | 80.174 | 135 | 5.89 | 1.53 |
| S | 1 | 2.148 | 23.023 | 44.436 | 80.523 | 154 | 6.62 | 1.74 |
| S | 1 | 2.155 | 22.072 | 43.981 | 80.273 | 140 | 6.09 | 1.59 |
| S | 1 | 2.123 | 23.377 | 44.730 | 80.690 | 162 | 6.96 | 1.83 |
| S | 1 | 2.144 | 23.198 | 44.424 | 80.513 | 153 | 6.61 | 1.73 |
| S | 1 | 2.165 | 21.619 | 43.659 | 80.098 | 131 | 5.71 | 1.49 |
| S | 1 | 2.146 | 24.036 | 44.828 | 80.729 | 164 | 7.08 | 1.86 |
| S | 1 | 2.156 | 21.613 | 43.825 | 80.196 | 136 | 5.91 | 1.54 |
| S | 1 | 2.136 | 23.415 | 44.840 | 80.739 | 165 | 7.09 | 1.86 |
| Cl | 1 | 2.713 | 14.076 | 40.687 | 78.521 | 54 | 2.03 | 0.51 |
| Cl | 1 | 2.739 | 14.503 | 40.896 | 78.630 | 61 | 2.25 | 0.57 |
| Cl | 1 | 2.701 | 13.929 | 40.842 | 78.603 | 59 | 2.19 | 0.56 |
| Cl | 1 | 2.757 | 13.112 | 40.567 | 78.461 | 51 | 1.90 | 0.48 |
| Cl | 1 | 2.711 | 14.417 | 40.787 | 78.572 | 57 | 2.13 | 0.54 |
| Cl | 1 | 2.661 | 15.853 | 41.225 | 78.797 | 70 | 2.60 | 0.66 |
| Cl | 1 | 2.767 | 13.232 | 40.502 | 78.427 | 49 | 1.83 | 0.46 |
| Cl | 1 | 2.668 | 13.183 | 40.609 | 78.484 | 52 | 1.94 | 0.49 |
| Cl | 1 | 2.699 | 14.330 | 40.896 | 78.631 | 61 | 2.25 | 0.57 |
| Cl | 1 | 2.657 | 14.700 | 40.983 | 78.675 | 63 | 2.34 | 0.59 |
| Cl | 1 | 2.750 | 12.797 | 40.451 | 78.402 | 48 | 1.78 | 0.45 |
| Cl | 1 | 2.744 | 13.685 | 40.557 | 78.455 | 51 | 1.89 | 0.48 |
| Ca | 1 | 2.698 | 16.586 | 41.568 | 78.977 | 91 | 2.63 | 0.67 |
| Ca | 1 | 2.755 | 16.611 | 41.485 | 78.932 | 88 | 2.55 | 0.65 |
| Ca | 1 | 2.702 | 16.814 | 41.544 | 78.960 | 90 | 2.60 | 0.66 |
| Ca | 1 | 2.657 | 18.284 | 42.102 | 79.250 | 108 | 3.13 | 0.80 |
| Ca | 1 | 2.744 | 15.521 | 41.323 | 78.851 | 83 | 2.40 | 0.61 |
| Ca | 1 | 2.665 | 17.590 | 41.910 | 79.155 | 102 | 2.95 | 0.75 |
| Ca | 1 | 2.673 | 16.312 | 41.536 | 78.963 | 90 | 2.60 | 0.66 |
| Ca | 1 | 2.699 | 17.085 | 41.691 | 79.040 | 95 | 2.74 | 0.70 |
| Ca | 1 | 2.767 | 15.035 | 41.025 | 78.696 | 73 | 2.12 | 0.54 |
| Ca | 1 | 2.735 | 15.442 | 41.166 | 78.770 | 78 | 2.25 | 0.57 |
| Ca | 1 | 2.620 | 18.990 | 42.450 | 79.438 | 121 | 3.46 | 0.89 |
| Ca | 1 | 2.713 | 16.066 | 41.373 | 78.875 | 84 | 2.44 | 0.62 |

### Limits

As a test, six supercells were drawn from the harmonic phonons' own distribution of displacements, with zero-point motion. This is the rms force that the harmonic constants miss in them, as a share of the whole, at the first of 100, 300 and 600 K where it passes 40%. A large share need not shift an element's mean frequency much.

| T (K) | All atoms of S5 | O | Al | S | Cl | Ca |
| --- | --- | --- | --- | --- | --- | --- |
| 600 | 29% | 24% | 25% | 29% | 43% | 41% |

The motion is harmonic, so the peaks are symmetric. These values have no error bar of their own. For Cl in S5 43% of the rms force isn't harmonic at 600 K, so that element's motion is rough from there. No separate long-range electric term is added to the phonons, so the splitting of longitudinal from transverse optical modes is missing at Γ and rough near it. A shell ends at the widest gap in its distances that begins within 1.35 times the shortest. For loose contacts a small change of structure can move that end far, so their counts and means can't be compared between polymorphs. The S–Cl contacts stop at 3.256 Å, and the next is at 3.380 Å. The Cl–Cl contacts stop at 3.305 Å, and the next is at 3.482 Å.

## Optical properties of CaAlSClO in polymorph S5

It is one ordered structure, in space group P1.

#### Set-up

The cell has 60 atoms, and these vectors in Å, which fix the axes x, y and z and all fractional coordinates: a₁ = (7.4032, -0.0032, -0.0024); a₂ = (2.4588, 11.0914, -0.0004); a₃ = (1.0972, 5.3606, 15.1394). The ground state is that of r²SCAN+rVV10 in VASP, at 600 eV on a 3×2×1 mesh, with 384 valence electrons.

```
       N       E                     dE             d eps       ncg     rms          rms(c)
DAV:   1    -0.607659635205E+03   -0.60766E+03   -0.13398E+01  2820   0.117E+01    0.686E+00
DAV:   2    -0.607665731457E+03   -0.60963E-02   -0.96728E-01  3315   0.437E+00    0.508E+00
DAV:   3    -0.607631889310E+03    0.33842E-01   -0.16965E-01  3360   0.160E+00    0.343E+00
DAV:   4    -0.607632537671E+03   -0.64836E-03   -0.37454E-02  3450   0.752E-01    0.588E-01
DAV:   5    -0.607632171416E+03    0.36625E-03   -0.53581E-03  3240   0.252E-01    0.201E-01
DAV:   6    -0.607632267170E+03   -0.95754E-04   -0.30182E-03  3390   0.184E-01    0.136E-01
DAV:   7    -0.607632150288E+03    0.11688E-03   -0.50918E-04  3090   0.898E-02    0.591E-02
DAV:   8    -0.607632164935E+03   -0.14647E-04   -0.21579E-04  3255   0.436E-02    0.236E-02
DAV:   9    -0.607632157116E+03    0.78192E-05   -0.23247E-05  1950   0.282E-02
   1 F= -.60763216E+03 E0= -.60763216E+03  d E =-.879231E-13
```

Its density was then held while many empty bands were found on other meshes. ε₂ is the sum of the squared dipoles of all the vertical transitions at each energy, integrated by tetrahedra, and ε₁ follows from it by the Kramers–Kronig relation. This treats electrons and holes as independent, so it has no excitons, no local fields and no transitions that need a phonon. These are the optical run's main settings.

```
ENCUT = 600
NBANDS = 535
ISMEAR = -5
SIGMA = 0.03
METAGGA = R2SCAN
LUSE_VDW = True
BPARAM = 11.95
CPARAM = 0.0093
ICHARG = 11
LOPTICS = True
OMEGAMAX = 120
NEDOS = 12001
CSHIFT = 1e-06
```

#### Convergence

On the 2×2×2 mesh VASP's real part begins with the static tensor:

```
  frequency dependent      REAL DIELECTRIC FUNCTION (independent particle, no local field effects) density-density
     E(ev)        X           Y           Z          XY          YZ          ZX
    0.000000    3.528413    3.476363    3.566232    0.014986    0.008341   -0.008694
```

On the 3×2×2 mesh VASP's real part begins with the static tensor:

```
  frequency dependent      REAL DIELECTRIC FUNCTION (independent particle, no local field effects) density-density
     E(ev)        X           Y           Z          XY          YZ          ZX
    0.000000    3.481873    3.485432    3.577854    0.015304    0.008943   -0.008653
```

| Mesh | Distinct points | Bands | Complete to (eV) | Least direct gap (eV) | ε₁(0) along x | Along y | Along z | Mean |
| --- | --- | --- | --- | --- | --- | --- | --- | --- |
| 2×2×2 | 8 | 540 | 20.83 | 3.533 | 3.528 | 3.476 | 3.566 | 3.524 |
| 3×2×2 | 8 | 540 | 20.8 | 3.533 | 3.482 | 3.485 | 3.578 | 3.515 |

A run is complete up to its top band's lowest level, measured from the valence top. VASP rounds the number of bands up to suit its processors, so two meshes can have unlike numbers. The finer mesh is the one used from here on. As a check, the static limit was also summed directly from the dipoles at the mesh's points, as ε = 1 + (8π e²/V) Σ w r²/ΔE, where r² is the squared dipole as a mean over x, y and z, with e² = 14.400 eV Å, V = 1243.25 Å³ and w each point's weight with its spins. That gives 3.509, against 3.515 from VASP. Up to 18 eV, where both runs are complete, this sum is 3.366 on the coarser mesh and 3.345 on the finer. The table shows how this sum and the oscillator strengths build up with the transitions' energy.

| Up to (eV) | ε₁(0) so far | Electrons' worth of strength |
| --- | --- | --- |
| 4 | 1.010 | 0.13 |
| 5 | 1.092 | 1.68 |
| 6 | 1.296 | 7.40 |
| 7 | 1.687 | 22.43 |
| 8 | 2.100 | 43.32 |
| 9 | 2.411 | 63.49 |
| 10 | 2.632 | 81.34 |
| 11 | 2.789 | 96.94 |
| 12 | 2.921 | 112.58 |
| 14 | 3.138 | 145.43 |
| 16 | 3.272 | 172.15 |
| 18 | 3.345 | 191.11 |
| 20 | 3.385 | 204.07 |
| 22 | 3.408 | 213.10 |
| 24 | 3.420 | 218.80 |
| 26 | 3.431 | 225.11 |
| 28 | 3.476 | 254.92 |
| 30 | 3.497 | 270.34 |
| all | 3.509 | 282.01 |

A complete set of bands would give about the cell's 384 electrons, so 102 are missing, all in transitions above 20.8 eV. One electron's strength at the energy ΔE adds (4π e² ħ²/mV)/ΔE² = 1.11 eV²/ΔE² to the static permittivity. So the permittivity here is too low, by at most 102 × 1.11/20.8² = 0.26, and by less as far as those transitions lie higher.

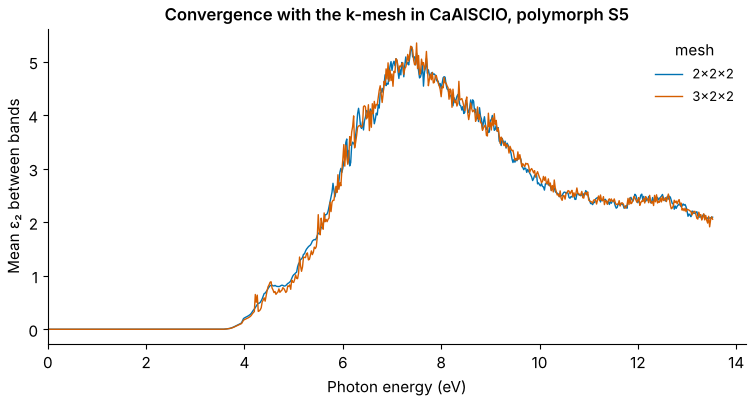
The mean ε₂ of transitions between bands on each k-mesh, as calculated, with no shift and no further smoothing.

#### The gap

The band edges were sought on the finer mesh and in a further run at the held density, at Γ and at the band edges' own points. These are VASP's levels in eV round the gap, where the edges and the least direct gap lie.

```
 k-point     7 :       0.0000    0.5000    0.5000
  band No.  band energies     occupation
    191       3.1529      2.00000
    192       3.3831      2.00000
    193       7.2584      0.00000
    194       7.3197      0.00000
 k-point     1 :       0.0000    0.0000    0.0000
  band No.  band energies     occupation
    191       3.1541      2.00000
    192       3.2939      2.00000
    193       6.8265      0.00000
    194       7.2746      0.00000
```

So r²SCAN+rVV10 has the valence top at (0, 0.5, 0.5) and the conduction bottom at Γ, and its gap is 6.8265 − 3.3831 = 3.443 eV. The least direct gap is 3.533 eV, at Γ.

A semilocal functional tends to make gaps too narrow, so the levels were calculated again in the hybrid HSE06. A gap needs fewer k-points than a spectrum does. It was run at 500 eV on a 2×2×1 mesh, with the band edges' own points added at no weight where the mesh lacks them. r²SCAN was run first with the same settings and no rVV10, to give the starting orbitals and a gap to compare with.

```
 k-point     3 :       0.0000    0.5000    0.0000
  band No.  band energies     occupation
    191       3.1700      2.00000
    192       3.3976      2.00000
    193       7.3169      0.00000
    194       7.3859      0.00000
 k-point     1 :       0.0000    0.0000    0.0000
  band No.  band energies     occupation
    191       3.1701      2.00000
    192       3.3099      2.00000
    193       6.8997      0.00000
    194       7.3180      0.00000
```

Its gap is 6.8997 − 3.3976 = 3.502 eV, and its least direct gap among these few points 3.590 eV. The hybrid then took these settings and cycles.

```
ENCUT = 500
NBANDS = 240
GGA = PE
LHFCALC = True
HFSCREEN = 0.20787
PRECFOCK = Fast
```

```
       N       E                     dE             d eps       ncg     rms          rms(c)
DAV:   1    -0.465635020825E+03   -0.46564E+03   -0.65101E+00  3300   0.926E+00    0.166E+01
DAV:   2    -0.465705907269E+03   -0.70886E-01   -0.51540E-01  4320   0.289E+00    0.195E+01
DAV:   3    -0.465700160644E+03    0.57466E-02   -0.28038E-02  3780   0.466E-01    0.153E+01
DAV:   4    -0.465697434397E+03    0.27262E-02   -0.72096E-03  3600   0.211E-01    0.115E+01
DAV:   5    -0.465696068514E+03    0.13659E-02   -0.12201E-03  2100   0.911E-02    0.862E+00
DAV:   6    -0.465695301271E+03    0.76724E-03   -0.70271E-04  2100   0.125E-01    0.645E+00
DAV:   7    -0.465694894740E+03    0.40653E-03   -0.67939E-04  2100   0.118E-01
   1 F= -.46569489E+03 E0= -.46569489E+03  d E =-.279862E-34
```

These are its levels at every point that was run.

```
 k-point     1 :       0.0000    0.0000    0.0000
  band No.  band energies     occupation
    191       2.7199      2.00000
    192       2.8666      2.00000
    193       7.0207      0.00000
    194       7.6468      0.00000
 k-point     2 :       0.5000    0.0000    0.0000
  band No.  band energies     occupation
    191       2.6089      2.00000
    192       2.6385      2.00000
    193       7.7437      0.00000
    194       7.8886      0.00000
 k-point     3 :       0.0000    0.5000    0.0000
  band No.  band energies     occupation
    191       2.7187      2.00000
    192       2.9601      2.00000
    193       7.5197      0.00000
    194       7.6087      0.00000
 k-point     4 :       0.5000    0.5000    0.0000
  band No.  band energies     occupation
    191       2.5099      2.00000
    192       2.6375      2.00000
    193       7.6937      0.00000
    194       7.8479      0.00000
 k-point     5 :       0.0000    0.3333    0.5000
  band No.  band energies     occupation
    191       2.6993      2.00000
    192       2.9320      2.00000
    193       7.3436      0.00000
    194       7.7009      0.00000
```

The valence top lies at (0, 0.5, 0) and the conduction bottom at Γ, so the gap is 7.0207 − 2.9601 = 4.061 eV. Among these points the least direct gap is 4.154 eV, at Γ. At the same settings the hybrid thus changes the gap by +0.558 eV. Those settings, with no rVV10, a lower cutoff and fewer points, take the gap from r²SCAN+rVV10's 3.443 to 3.502 eV, which no error bar here covers. Against the gap of the spectrum's own bands, HSE06's lies 4.0606 − 3.4434 = 0.6172 eV higher. Moving all their empty levels up by that puts their least direct gap at 3.533 + 0.617 = 4.15 eV.

For an error bar both were run again on a 2×1×1 mesh. First r²SCAN, then HSE06:

```
 k-point     3 :       0.0000    0.3333    0.5000
  band No.  band energies     occupation
    191       3.1566      2.00000
    192       3.3750      2.00000
    193       7.1843      0.00000
    194       7.3805      0.00000
 k-point     1 :       0.0000    0.0000    0.0000
  band No.  band energies     occupation
    191       3.1745      2.00000
    192       3.3134      2.00000
    193       6.9010      0.00000
    194       7.3182      0.00000
```

```
 k-point     3 :       0.0000    0.3333    0.5000
  band No.  band energies     occupation
    191       2.7044      2.00000
    192       2.9352      2.00000
    193       7.3454      0.00000
    194       7.7021      0.00000
 k-point     1 :       0.0000    0.0000    0.0000
  band No.  band energies     occupation
    191       2.7204      2.00000
    192       2.8668      2.00000
    193       7.0243      0.00000
    194       7.6496      0.00000
```

Here the gaps are 6.9010 − 3.3750 = 3.526 eV and 7.0243 − 2.9352 = 4.089 eV, so the hybrid's change is +0.563 eV. HSE06's gaps on the two meshes differ by |4.0606 − 4.0891| = 0.0285 eV.

Spin–orbit coupling was left out, since no p, d or f shell of arsenic or a heavier element makes up 5% of either band edge.

#### Which transitions are allowed

A transition's oscillator strength along an axis is f = ΔE |r|² / (ħ²/2m), with r the dipole between its two states, read from VASP's file WAVEDER. It is added up over degenerate levels, for one spin. ħ²/2m is 3.810 eV Å². Here and below, physical constants are CODATA's. V1 is the highest filled band and C1 the lowest empty one. Here a transition counts as allowed if f reaches 0.05 along some axis, as forbidden if it stays under 0.001, and as weak in between. These are the lowest at the points of the further run, among those from at most the 11 highest filled bands to at most the 7 lowest empty ones, with r²SCAN+rVV10's own energies.

At Γ:

| ΔE (eV) | From | To | r² along x, y, z (Å²) | f along x | f along y | f along z | Kind |
| --- | --- | --- | --- | --- | --- | --- | --- |
| 3.533 | V1 (S p 89%) | C1 (O s 28%, Al s 24%, Ca s 16% and S s 12%) | 0.0916, 0.0617, 0.0003 | 0.0849 | 0.0572 | 0.0002 | allowed |
| 3.672 | V2 (S p 84%) | C1 (O s 28%, Al s 24%, Ca s 16% and S s 12%) | 0.1330, 0.2642, 0.0038 | 0.1282 | 0.2547 | 0.0037 | allowed |
| 3.705 | V3 (S p 85%) | C1 (O s 28%, Al s 24%, Ca s 16% and S s 12%) | 0.0193, 0.0205, 0.0073 | 0.0188 | 0.0199 | 0.0071 | weak |
| 3.784 | V4 (S p 84%) | C1 (O s 28%, Al s 24%, Ca s 16% and S s 12%) | 0.0239, 0.0429, 0.0048 | 0.0237 | 0.0426 | 0.0047 | weak |
| 3.802 | V5 (S p 83%) | C1 (O s 28%, Al s 24%, Ca s 16% and S s 12%) | 0.0035, 0.0690, 0.0050 | 0.0035 | 0.0688 | 0.0050 | allowed |
| 3.907 | V6 (S p 86%) | C1 (O s 28%, Al s 24%, Ca s 16% and S s 12%) | 0.2952, 0.0126, 0.0059 | 0.3027 | 0.0129 | 0.0061 | allowed |
| 3.981 | V1 (S p 89%) | C2 (Ca d 85%) | 0.0835, 0.1358, 0.0004 | 0.0872 | 0.1419 | 0.0004 | allowed |
| 4.026 | V7 (S p 82% and Ca d 10%) | C1 (O s 28%, Al s 24%, Ca s 16% and S s 12%) | 0.0022, 0.0259, 0.0024 | 0.0023 | 0.0274 | 0.0025 | weak |
| 4.036 | V8 (S p 82%) | C1 (O s 28%, Al s 24%, Ca s 16% and S s 12%) | 0.1354, 0.0951, 0.0059 | 0.1434 | 0.1007 | 0.0063 | allowed |
| 4.102 | V1 (S p 89%) | C3 (Ca d 79%) | 0.0069, 0.0008, 0.0033 | 0.0075 | 0.0008 | 0.0035 | weak |
| 4.120 | V2 (S p 84%) | C2 (Ca d 85%) | 0.0230, 0.0583, 0.0008 | 0.0249 | 0.0631 | 0.0008 | allowed |
| 4.153 | V3 (S p 85%) | C2 (Ca d 85%) | 0.0735, 0.0600, 0.0001 | 0.0801 | 0.0654 | 0.0001 | allowed |

At (0, 0.333, 0.5):

| ΔE (eV) | From | To | r² along x, y, z (Å²) | f along x | f along y | f along z | Kind |
| --- | --- | --- | --- | --- | --- | --- | --- |
| 3.764 | V1 (S p 89%) | C1 (O s 25%, Al s 23% and Ca d 16%) | 0.0541, 0.0006, 0.0015 | 0.0534 | 0.0006 | 0.0015 | allowed |
| 3.975 | V1 (S p 89%) | C2 (Ca d 80%) | 0.0061, 0.0005, 0.0054 | 0.0064 | 0.0005 | 0.0057 | weak |
| 3.985 | V2 (S p 83%) | C1 (O s 25%, Al s 23% and Ca d 16%) | 0.0785, 0.0074, 0.0075 | 0.0821 | 0.0077 | 0.0078 | allowed |
| 4.016 | V3 (S p 85%) | C1 (O s 25%, Al s 23% and Ca d 16%) | 0.0826, 0.0012, 0.0003 | 0.0871 | 0.0013 | 0.0004 | allowed |
| 4.018 | V1 (S p 89%) | C3 (Ca d 72%) | 0.0079, 0.0030, 0.0014 | 0.0083 | 0.0031 | 0.0014 | weak |
| 4.083 | V4 (S p 83% and Ca d 11%) | C1 (O s 25%, Al s 23% and Ca d 16%) | 0.1066, 0.0016, 0.0021 | 0.1143 | 0.0017 | 0.0022 | allowed |
| 4.147 | V1 (S p 89%) | C4 (Ca d 60%) | 0.0897, 0.0015, 0.0003 | 0.0977 | 0.0017 | 0.0003 | allowed |
| 4.154 | V5 (S p 83%) | C1 (O s 25%, Al s 23% and Ca d 16%) | 0.0266, 0.0092, 0.0026 | 0.0290 | 0.0100 | 0.0028 | weak |
| 4.196 | V2 (S p 83%) | C2 (Ca d 80%) | 0.0003, 0.0015, 0.0026 | 0.0004 | 0.0017 | 0.0029 | weak |
| 4.227 | V3 (S p 85%) | C2 (Ca d 80%) | 0.1342, 0.0007, 0.0001 | 0.1489 | 0.0008 | 0.0001 | allowed |
| 4.235 | V1 (S p 89%) | C5 (Ca d 68%) | 0.0031, 0.0042, 0.0004 | 0.0035 | 0.0047 | 0.0004 | weak |
| 4.239 | V2 (S p 83%) | C3 (Ca d 72%) | 0.0416, 0.0011, 0.0057 | 0.0463 | 0.0012 | 0.0063 | weak |

The lowest transition, at Γ, goes from S p 89% to O s 28%, Al s 24%, Ca s 16% and S s 12%. It is allowed, with f = 0.085 along x.

#### The spectrum

These are rows of VASP's imaginary part, every 0.1 eV and then every 0.5, on the 3×2×2 mesh, from just under the gap, before any shift.

```
  frequency dependent IMAGINARY DIELECTRIC FUNCTION (independent particle, no local field effects) density-density
     E(ev)      X         Y         Z        XY        YZ        ZX
    3.300000    0.000000    0.000000    0.000000    0.000000    0.000000    0.000000
    3.400000    0.000000    0.000000    0.000000    0.000000    0.000000    0.000000
    3.500000    0.000000    0.000000    0.000000    0.000000    0.000000    0.000000
    3.600000    0.003439    0.003712    0.000294   -0.002452   -0.000558   -0.000069
    3.700000    0.019419    0.022057    0.001695   -0.014126   -0.003280   -0.000293
    3.800000    0.056049    0.078230    0.004692   -0.044659   -0.009293    0.001364
    3.900000    0.103400    0.152051    0.009855   -0.071657   -0.015261    0.003267
    4.000000    0.228445    0.291790    0.020675   -0.029052   -0.015132    0.013733
    4.100000    0.297690    0.356224    0.031547   -0.034293   -0.020045    0.008857
    4.200000    0.455822    0.477198    0.055790    0.056683   -0.019400   -0.012760
    4.300000    0.466291    0.500843    0.060709    0.051962    0.009460   -0.012986
    4.400000    0.723041    0.978123    0.300817    0.095519   -0.008816    0.010951
    4.500000    0.959880    1.400847    0.160856    0.049189    0.011388   -0.001020
    4.600000    0.964187    0.849820    0.208586   -0.007256    0.034693   -0.009391
    4.700000    1.044763    1.013494    0.284310   -0.031526    0.006388   -0.008074
    4.800000    1.024184    0.732631    0.388889   -0.073440   -0.135037    0.030071
    4.900000    1.029317    0.756674    0.588097    0.042283   -0.061949   -0.035576
    5.000000    1.202069    0.904263    0.519533   -0.016373   -0.038732    0.039873
    5.100000    1.308067    1.119378    0.697653   -0.057765   -0.116415    0.016041
    5.200000    1.605799    1.558700    1.071965   -0.029726    0.118016    0.148125
    5.300000    1.505889    1.465049    0.792655   -0.164492    0.017069    0.040690
    5.400000    1.609650    1.745720    0.896374   -0.183036   -0.044995    0.034442
    5.500000    2.616332    1.999650    2.638466    0.136523    0.153410    0.600340
    5.600000    1.775213    2.149705    1.690230   -0.215516   -0.196106    0.038729
    5.700000    2.054040    2.459865    1.830092   -0.186698   -0.118719    0.161690
    5.800000    2.250424    2.392480    2.390273   -0.253663   -0.231850    0.095366
    5.900000    2.421469    2.520954    4.310868   -0.191617   -0.002383   -0.167937
    6.000000    2.485548    2.632240    4.332560   -0.132542    0.133530   -0.028675
    6.100000    2.530584    2.927056    4.174122   -0.301642    0.202727    0.048438
    6.200000    2.844054    3.612552    4.656119   -0.176804    0.215934   -0.144233
    6.300000    2.821838    3.368127    4.850601   -0.107481    0.049677   -0.026418
    6.400000    2.778685    3.597755    5.145189   -0.177958   -0.112069    0.117669
    6.500000    3.107877    3.398414    5.570728   -0.030451    0.057175    0.080381
    6.600000    3.286984    4.006906    5.618175   -0.293839   -0.129009   -0.023460
    6.700000    3.907974    3.519793    4.972205   -0.003841    0.242829   -0.006764
    6.800000    3.725466    3.587831    5.151259   -0.029062    0.098719   -0.091951
    6.900000    3.881679    3.480059    5.594388    0.063665    0.046139   -0.030181
    7.000000    4.274186    4.488051    5.634598    0.171307   -0.182941    0.001755
    7.100000    4.650583    4.310569    5.881505    0.177407    0.104454   -0.350526
    7.200000    4.469544    4.566679    5.625797    0.184278   -0.237834   -0.173930
    7.300000    4.997521    4.440311    5.595139    0.325157    0.089673   -0.449313
    7.400000    4.816481    4.937359    5.690559    0.378994    0.013811   -0.144536
    7.500000    5.011545    5.336427    6.366085    0.406673   -0.253136   -0.128940
    7.600000    4.996309    4.834623    5.405758    0.337195    0.162928   -0.131597
    7.700000    4.812173    5.062233    5.695872    0.524935   -0.010777   -0.211156
    7.800000    4.694925    4.170997    4.593113    0.314360    0.027104   -0.034216
    7.900000    4.515765    4.335457    5.260431    0.081338   -0.117319   -0.186156
    8.000000    4.560179    4.187469    4.437058    0.556779   -0.005166    0.080221
    8.100000    4.548816    4.467107    4.865867    0.360609    0.232921   -0.192001
    8.200000    4.478168    4.290280    5.025449    0.347674    0.010843   -0.120851
    8.300000    4.125072    4.100625    4.862180    0.083439    0.150849   -0.038875
    8.400000    4.005782    3.963417    4.910847    0.244681   -0.059603   -0.011532
    8.500000    4.012350    3.946578    4.731690    0.053362    0.239947   -0.050153
    8.600000    4.023503    3.741778    4.963160    0.420829    0.172502    0.013067
    8.700000    3.875869    3.276784    4.370231    0.257533    0.155309   -0.090566
    8.800000    3.813976    3.215961    4.096813    0.423928    0.128722    0.082946
    8.900000    3.763027    3.465425    4.080641    0.328294   -0.027667   -0.008538
    9.000000    3.782657    3.635713    4.353002    0.127723    0.247529    0.039372
    9.100000    3.964607    3.599091    3.931029    0.248178    0.203376    0.176849
    9.200000    3.544765    3.235265    3.530903    0.286984    0.154807   -0.058036
    9.300000    3.525978    3.245496    3.707306    0.096240    0.217602    0.190317
    9.400000    3.153684    3.202259    3.761679    0.068095    0.079533   -0.058200
    9.500000    3.060172    2.946389    3.139527   -0.011207    0.011251    0.032697
    9.600000    3.413811    3.187760    3.338881    0.039654    0.065336   -0.021466
    9.700000    3.167750    2.918459    3.096086   -0.095967    0.033164   -0.028237
    9.800000    2.991183    2.701628    3.049843   -0.087798    0.202905    0.074677
    9.900000    3.126074    2.968486    3.048152   -0.002178    0.264289    0.053533
   10.000000    2.959599    2.816929    2.677284    0.174663    0.164064   -0.040882
   10.100000    2.875210    2.499712    2.886701    0.038351    0.025334   -0.026513
   10.200000    2.635929    2.411830    2.738442    0.111909    0.096074   -0.046178
   10.300000    3.028989    2.594123    3.054358   -0.117851    0.047790   -0.287893
   10.400000    2.478934    2.320717    2.461502    0.064891   -0.031911   -0.048468
   10.500000    2.539064    2.465204    2.514326    0.057960    0.021443   -0.049271
   10.600000    2.556700    2.396848    2.812377   -0.091145    0.021971   -0.109796
   10.700000    2.536454    2.495544    2.640717    0.026227   -0.037765   -0.078122
   10.800000    2.664311    2.543678    2.454254   -0.112211   -0.058364    0.115883
   10.900000    2.504031    2.319698    2.407671   -0.003267   -0.015687    0.089294
   11.000000    2.271011    2.459768    2.467317    0.001248   -0.014380    0.129300
   11.100000    2.261131    2.363896    2.440279    0.132060   -0.060878    0.000386
   11.200000    2.452555    2.388741    2.544677    0.093258   -0.029377    0.023211
   11.300000    2.551601    2.524320    2.633337    0.016017   -0.111863   -0.053158
   11.400000    2.509576    2.453786    2.258927    0.039297   -0.042750    0.074070
   11.500000    2.364076    2.369416    2.458597   -0.029823    0.059965    0.034906
   11.600000    2.278173    2.478573    2.168472    0.040292   -0.027200   -0.032194
   11.700000    2.444391    2.494716    2.270727    0.069366    0.071757   -0.028823
   11.800000    2.562337    2.637101    2.406991   -0.005002    0.089478   -0.000055
   11.900000    2.357000    2.640503    2.247781    0.078950    0.012640    0.004984
   12.000000    2.516360    2.564921    2.216006    0.015945   -0.097110   -0.043260
   12.100000    2.403686    2.542711    2.092333    0.036247   -0.046006   -0.001448
   12.200000    2.641354    2.597777    2.214136   -0.045299    0.077299   -0.101383
   12.300000    2.468012    2.448220    2.365458    0.045458   -0.027691   -0.129442
   12.400000    2.437497    2.340473    2.211562   -0.023781    0.016618   -0.036483
   12.500000    2.512452    2.785893    2.264137   -0.049895   -0.035975    0.050385
   12.600000    2.549584    2.577402    2.356765    0.237854   -0.004185    0.064501
   12.700000    2.326315    2.412008    2.084175    0.068964    0.029336    0.110794
   12.800000    2.517207    2.442827    1.978466   -0.087998    0.015615    0.083784
   12.900000    2.445204    2.268712    1.913620   -0.093184    0.011665    0.095827
   13.000000    2.212389    2.333289    1.950294   -0.079538   -0.051059    0.065135
   13.100000    2.251780    2.302509    1.754495   -0.079045   -0.051465    0.071751
   13.200000    2.081526    2.184850    1.863302   -0.065410    0.047591    0.007013
   13.300000    2.036584    2.315485    1.614484   -0.119649    0.010902    0.067065
   13.400000    2.178217    2.270934    1.656454   -0.037298   -0.033530    0.041908
   13.500000    2.178196    2.357473    1.843202   -0.124016    0.025051    0.042432
   14.000000    2.085287    2.183966    1.601417   -0.136453   -0.072070    0.075039
   14.500000    1.769337    1.895484    1.562743   -0.092945   -0.054874   -0.046822
   15.000000    1.549541    1.614286    1.281528   -0.053164   -0.007928   -0.014133
   15.500000    1.370514    1.556541    1.215657   -0.074871   -0.044090   -0.025425
   16.000000    1.332649    1.362015    1.151107    0.014389    0.001040    0.043293
   16.500000    1.239352    1.177905    0.966192   -0.013224   -0.003815   -0.009753
   17.000000    1.033941    1.045869    0.851806    0.004176   -0.009255    0.030068
   17.500000    0.889004    0.888685    0.742604   -0.037139   -0.020320   -0.018364
   18.000000    0.899102    0.828238    0.681366    0.024674    0.000940    0.022020
   18.500000    0.730805    0.774118    0.598164   -0.001980   -0.013696   -0.009546
   19.000000    0.616168    0.626820    0.541624    0.013566    0.007784   -0.005974
   19.500000    0.522015    0.551217    0.432317    0.004601   -0.013839    0.002619
   20.000000    0.485502    0.479191    0.436489   -0.017079   -0.006530    0.002665
   20.500000    0.420091    0.416261    0.431533   -0.018249   -0.022501   -0.020175
```

Every transition under 30 eV was moved up by the 0.617 eV that brings the gap to HSE06's, with its dipole kept, and ε₁ was found again. That takes the mean static permittivity from 3.52 to 3.35, with principal values from 3.30 to 3.41.

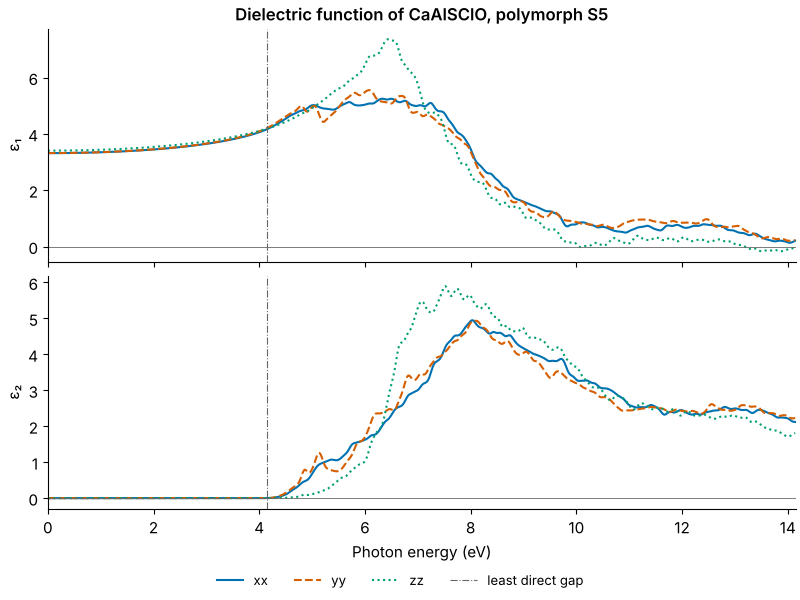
The real (top) and imaginary (bottom) diagonal parts of the dielectric tensor from independent transitions in r²SCAN+rVV10, moved up by 0.62 eV to HSE06's gap, smoothed by 0.05 eV.

The table gives the tensor that results, in the axes above, each value as a mean over 0.02 eV. The complex index is n + ik = √ε, the absorption coefficient is α = 4πk/λ, and the reflectance face on is |(√ε − 1)/(√ε + 1)|². In the table n, k and α are those of the mean of the tensor's diagonal, and R is the mean over its three principal polarisations.

| Energy (eV) | ε₁ xx | ε₁ yy | ε₁ zz | ε₁ xy | ε₁ xz | ε₁ yz | ε₂ xx | ε₂ yy | ε₂ zz | ε₂ xy | ε₂ xz | ε₂ yz | n | k | α (1/µm) | R (%) |
| --- | --- | --- | --- | --- | --- | --- | --- | --- | --- | --- | --- | --- | --- | --- | --- | --- |
| 0.0 | 3.32 | 3.32 | 3.40 | 0.01 | -0.01 | 0.01 | 0.00 | 0.00 | 0.00 | 0.00 | 0.00 | 0.00 | 1.829 | 0.000 | 0.00 | 8.6 |
| 0.5 | 3.32 | 3.33 | 3.41 | 0.01 | -0.01 | 0.01 | 0.00 | 0.00 | 0.00 | 0.00 | 0.00 | 0.00 | 1.831 | 0.000 | 0.00 | 8.6 |
| 1.0 | 3.35 | 3.35 | 3.44 | 0.01 | -0.01 | 0.01 | 0.00 | 0.00 | 0.00 | 0.00 | 0.00 | 0.00 | 1.838 | 0.000 | 0.00 | 8.7 |
| 1.5 | 3.39 | 3.39 | 3.48 | 0.01 | -0.01 | 0.01 | 0.00 | 0.00 | 0.00 | 0.00 | 0.00 | 0.00 | 1.849 | 0.000 | 0.00 | 8.9 |
| 2.0 | 3.45 | 3.45 | 3.54 | 0.01 | -0.01 | 0.01 | 0.00 | 0.00 | 0.00 | 0.00 | 0.00 | 0.00 | 1.865 | 0.000 | 0.00 | 9.1 |
| 2.5 | 3.53 | 3.54 | 3.62 | 0.01 | -0.01 | 0.01 | 0.00 | 0.00 | 0.00 | 0.00 | 0.00 | 0.00 | 1.887 | 0.000 | 0.00 | 9.4 |
| 3.0 | 3.65 | 3.66 | 3.73 | 0.01 | -0.01 | 0.01 | 0.00 | 0.00 | 0.00 | 0.00 | 0.00 | 0.00 | 1.918 | 0.000 | 0.00 | 9.9 |
| 3.2 | 3.70 | 3.72 | 3.79 | 0.01 | -0.01 | 0.01 | 0.00 | 0.00 | 0.00 | 0.00 | 0.00 | 0.00 | 1.933 | 0.000 | 0.00 | 10.1 |
| 3.3 | 3.74 | 3.75 | 3.82 | 0.01 | -0.01 | 0.01 | 0.00 | 0.00 | 0.00 | 0.00 | 0.00 | 0.00 | 1.941 | 0.000 | 0.00 | 10.2 |
| 3.4 | 3.77 | 3.78 | 3.85 | 0.01 | -0.01 | 0.01 | 0.00 | 0.00 | 0.00 | 0.00 | 0.00 | 0.00 | 1.950 | 0.000 | 0.00 | 10.4 |
| 3.5 | 3.81 | 3.82 | 3.89 | 0.01 | -0.01 | 0.01 | 0.00 | 0.00 | 0.00 | 0.00 | 0.00 | 0.00 | 1.960 | 0.000 | 0.00 | 10.5 |
| 3.6 | 3.85 | 3.87 | 3.93 | 0.01 | -0.01 | 0.01 | 0.00 | 0.00 | 0.00 | 0.00 | 0.00 | 0.00 | 1.970 | 0.000 | 0.00 | 10.7 |
| 3.7 | 3.89 | 3.91 | 3.97 | 0.01 | -0.01 | 0.01 | 0.00 | 0.00 | 0.00 | 0.00 | 0.00 | 0.00 | 1.981 | 0.000 | 0.00 | 10.8 |
| 3.8 | 3.94 | 3.96 | 4.01 | 0.01 | -0.01 | 0.00 | 0.00 | 0.00 | 0.00 | 0.00 | 0.00 | 0.00 | 1.993 | 0.000 | 0.00 | 11.0 |
| 3.9 | 4.00 | 4.02 | 4.05 | 0.01 | -0.01 | 0.00 | 0.00 | 0.00 | 0.00 | 0.00 | 0.00 | 0.00 | 2.006 | 0.000 | 0.00 | 11.2 |
| 4.0 | 4.06 | 4.09 | 4.10 | 0.01 | -0.01 | 0.00 | 0.00 | 0.00 | 0.00 | 0.00 | 0.00 | 0.00 | 2.020 | 0.000 | 0.00 | 11.4 |
| 4.1 | 4.13 | 4.16 | 4.16 | 0.00 | -0.01 | 0.00 | 0.00 | 0.00 | 0.00 | 0.00 | 0.00 | 0.00 | 2.037 | 0.000 | 0.00 | 11.7 |
| 4.2 | 4.21 | 4.25 | 4.21 | 0.00 | -0.01 | 0.00 | 0.00 | 0.00 | 0.00 | 0.00 | 0.00 | 0.00 | 2.056 | 0.000 | 0.01 | 11.9 |
| 4.3 | 4.31 | 4.36 | 4.28 | -0.01 | -0.01 | 0.00 | 0.02 | 0.02 | 0.00 | -0.01 | 0.00 | 0.00 | 2.078 | 0.003 | 0.12 | 12.3 |
| 4.4 | 4.42 | 4.50 | 4.35 | -0.02 | -0.01 | -0.01 | 0.05 | 0.07 | 0.00 | -0.04 | 0.00 | -0.01 | 2.103 | 0.009 | 0.41 | 12.6 |
| 4.5 | 4.53 | 4.61 | 4.43 | 0.01 | -0.01 | -0.01 | 0.10 | 0.14 | 0.01 | -0.07 | 0.00 | -0.01 | 2.127 | 0.019 | 0.88 | 13.0 |
| 4.6 | 4.67 | 4.74 | 4.51 | 0.07 | -0.01 | 0.00 | 0.22 | 0.28 | 0.02 | -0.03 | 0.01 | -0.01 | 2.155 | 0.040 | 1.85 | 13.4 |
| 4.7 | 4.74 | 4.82 | 4.61 | 0.07 | -0.02 | 0.00 | 0.28 | 0.34 | 0.03 | -0.03 | 0.01 | -0.02 | 2.174 | 0.050 | 2.38 | 13.7 |
| 4.8 | 4.84 | 5.10 | 4.73 | 0.11 | -0.03 | -0.03 | 0.43 | 0.46 | 0.05 | 0.04 | -0.01 | -0.02 | 2.213 | 0.071 | 3.46 | 14.3 |
| 4.9 | 4.86 | 4.44 | 4.75 | 0.02 | -0.01 | 0.02 | 0.46 | 0.48 | 0.06 | 0.06 | -0.01 | 0.01 | 2.165 | 0.077 | 3.84 | 13.6 |
| 5.0 | 5.02 | 4.96 | 4.94 | 0.03 | 0.01 | 0.00 | 0.71 | 0.83 | 0.11 | 0.06 | -0.02 | 0.02 | 2.233 | 0.123 | 6.24 | 14.7 |
| 5.1 | 5.00 | 4.97 | 5.05 | -0.09 | -0.01 | -0.02 | 0.93 | 1.33 | 0.14 | 0.07 | 0.00 | 0.04 | 2.245 | 0.178 | 9.22 | 15.1 |
| 5.2 | 4.90 | 4.28 | 5.17 | -0.09 | -0.02 | -0.02 | 0.96 | 1.02 | 0.20 | -0.02 | -0.01 | 0.06 | 2.194 | 0.166 | 8.75 | 14.3 |
| 5.3 | 4.89 | 4.63 | 5.33 | -0.04 | 0.01 | -0.05 | 1.02 | 0.84 | 0.25 | -0.04 | -0.02 | 0.01 | 2.231 | 0.158 | 8.49 | 14.8 |
| 5.4 | 4.83 | 4.73 | 5.50 | 0.00 | 0.01 | -0.06 | 1.09 | 0.83 | 0.40 | -0.10 | 0.04 | -0.16 | 2.247 | 0.172 | 9.44 | 15.0 |
| 5.5 | 4.94 | 4.95 | 5.67 | 0.01 | -0.02 | 0.02 | 1.10 | 0.80 | 0.53 | 0.04 | 0.02 | -0.07 | 2.284 | 0.177 | 9.87 | 15.6 |
| 5.6 | 5.04 | 5.16 | 5.65 | -0.05 | 0.02 | -0.02 | 1.20 | 0.85 | 0.60 | 0.01 | -0.01 | -0.04 | 2.306 | 0.191 | 10.85 | 15.9 |
| 5.7 | 5.24 | 5.30 | 5.93 | -0.09 | -0.02 | 0.05 | 1.25 | 0.99 | 0.63 | -0.04 | 0.01 | -0.08 | 2.352 | 0.204 | 11.78 | 16.6 |
| 5.8 | 5.04 | 5.62 | 6.07 | -0.11 | 0.06 | 0.08 | 1.51 | 1.27 | 0.79 | -0.04 | 0.09 | -0.03 | 2.375 | 0.250 | 14.72 | 17.1 |
| 5.9 | 4.97 | 5.26 | 6.07 | -0.07 | 0.02 | 0.06 | 1.59 | 1.58 | 1.06 | -0.15 | -0.02 | 0.05 | 2.351 | 0.300 | 17.92 | 17.0 |
| 6.0 | 5.02 | 5.48 | 6.38 | -0.14 | 0.02 | -0.02 | 1.61 | 1.68 | 0.90 | -0.14 | 0.03 | -0.02 | 2.390 | 0.293 | 17.82 | 17.5 |
| 6.1 | 5.29 | 5.57 | 7.10 | -0.01 | 0.11 | 0.04 | 1.71 | 2.15 | 1.46 | -0.15 | 0.09 | -0.01 | 2.472 | 0.359 | 22.20 | 18.9 |
| 6.2 | 5.13 | 5.06 | 6.83 | 0.00 | -0.01 | -0.04 | 1.75 | 2.24 | 1.83 | -0.24 | 0.01 | -0.11 | 2.415 | 0.401 | 25.22 | 18.3 |
| 6.3 | 5.25 | 5.14 | 6.88 | 0.06 | 0.01 | 0.05 | 1.86 | 2.30 | 1.88 | -0.16 | 0.11 | -0.01 | 2.435 | 0.414 | 26.44 | 18.6 |
| 6.4 | 5.24 | 5.22 | 7.28 | 0.04 | -0.09 | 0.03 | 2.19 | 2.31 | 2.64 | -0.25 | 0.10 | -0.26 | 2.479 | 0.480 | 31.13 | 19.5 |
| 6.5 | 5.32 | 5.07 | 7.30 | 0.13 | -0.20 | 0.34 | 2.35 | 2.65 | 2.81 | -0.20 | 0.00 | -0.09 | 2.484 | 0.524 | 34.52 | 19.9 |
| 6.6 | 5.16 | 5.45 | 7.62 | 0.11 | 0.00 | 0.30 | 2.49 | 2.50 | 4.00 | -0.16 | -0.06 | 0.06 | 2.535 | 0.591 | 39.50 | 20.8 |
| 6.7 | 5.09 | 5.30 | 6.16 | 0.20 | -0.12 | 0.21 | 2.50 | 2.79 | 4.33 | -0.35 | 0.10 | -0.06 | 2.439 | 0.658 | 44.69 | 20.4 |
| 6.8 | 5.22 | 5.23 | 6.49 | 0.16 | -0.13 | 0.10 | 2.94 | 3.49 | 4.67 | -0.19 | -0.01 | 0.12 | 2.490 | 0.743 | 51.22 | 21.7 |
| 6.9 | 5.06 | 4.88 | 6.27 | 0.21 | -0.18 | 0.09 | 2.87 | 3.20 | 4.85 | -0.09 | 0.17 | 0.00 | 2.441 | 0.745 | 52.13 | 21.1 |
| 7.0 | 4.92 | 4.96 | 5.72 | 0.17 | -0.02 | 0.12 | 2.96 | 3.29 | 5.10 | -0.08 | 0.02 | -0.06 | 2.412 | 0.784 | 55.63 | 21.2 |
| 7.1 | 4.85 | 4.51 | 5.07 | 0.29 | -0.04 | 0.44 | 3.21 | 3.42 | 5.18 | -0.12 | 0.19 | -0.10 | 2.348 | 0.838 | 60.32 | 21.1 |
| 7.2 | 4.97 | 4.72 | 4.99 | 0.14 | -0.35 | 0.08 | 3.08 | 3.42 | 5.01 | -0.17 | -0.01 | 0.17 | 2.357 | 0.814 | 59.38 | 21.0 |
| 7.3 | 4.96 | 4.54 | 4.81 | 0.21 | -0.13 | 0.08 | 3.88 | 3.70 | 5.02 | 0.03 | -0.17 | 0.37 | 2.358 | 0.890 | 65.88 | 21.8 |
| 7.4 | 4.77 | 4.17 | 4.40 | 0.38 | -0.10 | 0.00 | 3.88 | 3.86 | 5.37 | -0.08 | -0.13 | 0.03 | 2.311 | 0.945 | 70.91 | 22.1 |
| 7.5 | 4.81 | 4.21 | 4.30 | 0.36 | -0.06 | -0.17 | 4.25 | 4.19 | 6.08 | 0.08 | 0.01 | 0.21 | 2.346 | 1.031 | 78.41 | 23.5 |
| 7.6 | 4.34 | 4.17 | 3.55 | 0.31 | -0.10 | -0.08 | 4.28 | 4.19 | 5.52 | 0.14 | 0.07 | -0.07 | 2.256 | 1.034 | 79.63 | 22.8 |
| 7.7 | 4.20 | 3.92 | 3.76 | 0.37 | -0.08 | -0.04 | 4.69 | 4.55 | 5.91 | 0.06 | -0.24 | 0.06 | 2.278 | 1.109 | 86.55 | 23.9 |
| 7.8 | 4.00 | 3.94 | 2.93 | 0.42 | -0.14 | -0.28 | 4.58 | 4.35 | 5.82 | 0.13 | -0.04 | 0.11 | 2.206 | 1.114 | 88.10 | 23.6 |
| 7.9 | 3.86 | 3.62 | 3.07 | 0.62 | -0.20 | 0.15 | 4.88 | 4.36 | 5.49 | 0.23 | -0.37 | 0.02 | 2.186 | 1.123 | 89.94 | 23.4 |
| 8.0 | 3.58 | 3.42 | 2.54 | 0.22 | 0.14 | -0.11 | 5.03 | 4.99 | 5.84 | 0.43 | -0.14 | -0.02 | 2.162 | 1.223 | 99.14 | 24.8 |
| 8.1 | 3.05 | 3.04 | 2.63 | 0.38 | 0.08 | 0.10 | 4.76 | 4.95 | 5.31 | 0.22 | -0.13 | -0.20 | 2.085 | 1.201 | 98.57 | 23.9 |
| 8.2 | 2.93 | 2.52 | 2.56 | -0.06 | -0.08 | 0.15 | 4.71 | 4.63 | 5.16 | 0.27 | -0.05 | 0.22 | 2.024 | 1.193 | 99.18 | 23.4 |
| 8.3 | 2.66 | 2.42 | 2.21 | 0.23 | 0.23 | -0.07 | 4.64 | 4.71 | 5.56 | 0.38 | -0.06 | 0.11 | 1.995 | 1.245 | 104.75 | 24.1 |
| 8.4 | 2.79 | 2.10 | 1.66 | 0.03 | 0.10 | -0.04 | 4.69 | 4.55 | 5.02 | 0.32 | -0.14 | 0.00 | 1.925 | 1.234 | 105.07 | 23.7 |
| 8.5 | 2.44 | 2.04 | 1.76 | 0.03 | -0.13 | -0.01 | 4.46 | 4.54 | 5.18 | 0.19 | 0.13 | -0.20 | 1.904 | 1.242 | 106.98 | 23.7 |
| 8.6 | 2.07 | 1.98 | 1.46 | 0.29 | 0.03 | 0.28 | 4.58 | 4.29 | 4.52 | 0.42 | -0.12 | 0.07 | 1.825 | 1.223 | 106.58 | 23.0 |
| 8.7 | 2.13 | 1.83 | 1.29 | -0.04 | 0.00 | 0.16 | 4.38 | 4.47 | 4.96 | 0.42 | -0.06 | 0.18 | 1.827 | 1.260 | 111.12 | 23.7 |
| 8.8 | 1.75 | 1.57 | 1.56 | -0.07 | 0.08 | -0.02 | 4.41 | 4.27 | 4.79 | 0.48 | -0.11 | 0.04 | 1.789 | 1.254 | 111.89 | 23.4 |
| 8.9 | 1.63 | 1.60 | 1.36 | -0.16 | -0.11 | 0.06 | 4.20 | 3.91 | 4.61 | 0.22 | 0.04 | 0.06 | 1.737 | 1.220 | 110.05 | 22.6 |
| 9.0 | 1.52 | 1.53 | 0.97 | -0.12 | 0.18 | 0.01 | 4.08 | 3.88 | 4.90 | 0.20 | -0.17 | -0.01 | 1.708 | 1.255 | 114.49 | 23.3 |
| 9.1 | 1.53 | 1.25 | 1.29 | -0.13 | 0.03 | 0.19 | 3.99 | 3.91 | 4.44 | 0.11 | -0.13 | 0.24 | 1.685 | 1.219 | 112.45 | 22.5 |
| 9.2 | 1.50 | 1.27 | 1.29 | 0.15 | 0.00 | 0.01 | 3.94 | 3.70 | 4.53 | 0.40 | 0.01 | 0.19 | 1.678 | 1.209 | 112.70 | 22.2 |
| 9.3 | 1.36 | 0.89 | 0.89 | -0.07 | 0.02 | 0.06 | 4.04 | 3.81 | 4.36 | 0.35 | -0.17 | 0.12 | 1.620 | 1.256 | 118.43 | 23.2 |
| 9.4 | 1.37 | 0.94 | 0.56 | 0.07 | 0.21 | 0.08 | 3.89 | 3.58 | 4.50 | 0.26 | -0.05 | 0.19 | 1.591 | 1.254 | 119.51 | 23.2 |
| 9.5 | 1.35 | 1.09 | 0.58 | -0.21 | 0.06 | -0.18 | 3.76 | 3.25 | 4.37 | 0.26 | 0.08 | 0.11 | 1.571 | 1.208 | 116.31 | 22.1 |
| 9.6 | 1.11 | 1.13 | 0.62 | -0.28 | 0.09 | 0.07 | 3.73 | 3.56 | 4.08 | 0.14 | -0.15 | 0.14 | 1.559 | 1.216 | 118.34 | 22.4 |
| 9.7 | 1.11 | 1.07 | 0.29 | -0.19 | 0.04 | -0.01 | 3.93 | 3.60 | 4.47 | 0.14 | -0.01 | 0.12 | 1.567 | 1.277 | 125.51 | 23.8 |
| 9.8 | 0.60 | 0.91 | 0.11 | -0.08 | 0.01 | -0.04 | 3.61 | 3.42 | 3.76 | 0.24 | -0.07 | 0.21 | 1.445 | 1.246 | 123.71 | 23.3 |
| 9.9 | 0.90 | 0.94 | 0.02 | -0.25 | 0.13 | -0.03 | 3.38 | 3.24 | 3.70 | 0.12 | 0.07 | 0.08 | 1.435 | 1.198 | 120.24 | 22.3 |
| 10.0 | 0.72 | 0.91 | 0.20 | -0.23 | 0.04 | -0.02 | 3.14 | 3.08 | 3.71 | 0.02 | -0.05 | 0.07 | 1.410 | 1.174 | 118.96 | 21.6 |
| 10.1 | 0.80 | 0.72 | -0.06 | -0.16 | 0.14 | -0.06 | 3.28 | 3.06 | 3.37 | -0.02 | -0.02 | 0.08 | 1.371 | 1.180 | 120.75 | 22.0 |
| 10.2 | 0.86 | 0.79 | -0.03 | -0.14 | -0.06 | -0.10 | 3.26 | 3.06 | 3.25 | -0.01 | -0.03 | 0.10 | 1.374 | 1.160 | 119.93 | 21.5 |
| 10.3 | 0.78 | 0.80 | 0.05 | -0.16 | 0.03 | 0.03 | 3.13 | 3.00 | 3.06 | -0.03 | 0.01 | 0.04 | 1.352 | 1.133 | 118.30 | 20.9 |
| 10.4 | 0.56 | 0.63 | 0.20 | -0.20 | 0.10 | -0.04 | 3.10 | 2.92 | 3.08 | 0.01 | 0.01 | 0.14 | 1.328 | 1.142 | 120.33 | 21.1 |
| 10.5 | 0.68 | 0.82 | 0.00 | 0.01 | -0.04 | -0.06 | 3.02 | 2.86 | 2.91 | -0.02 | 0.07 | 0.24 | 1.317 | 1.111 | 118.28 | 20.4 |
| 10.6 | 0.61 | 0.68 | 0.07 | 0.06 | -0.06 | -0.15 | 3.03 | 2.82 | 2.78 | 0.11 | -0.09 | 0.17 | 1.297 | 1.110 | 119.20 | 20.4 |
| 10.7 | 0.56 | 0.63 | 0.43 | -0.10 | -0.01 | -0.12 | 3.02 | 2.66 | 2.86 | 0.04 | -0.04 | 0.00 | 1.311 | 1.086 | 117.76 | 19.6 |
| 10.8 | 0.52 | 0.71 | 0.21 | -0.14 | -0.01 | -0.14 | 2.88 | 2.62 | 2.88 | 0.03 | -0.08 | 0.12 | 1.287 | 1.085 | 118.72 | 19.7 |
| 10.9 | 0.57 | 0.89 | 0.19 | -0.20 | -0.08 | -0.14 | 2.72 | 2.37 | 2.71 | 0.03 | -0.11 | 0.01 | 1.266 | 1.026 | 113.30 | 18.4 |
| 11.0 | 0.63 | 0.88 | 0.05 | -0.07 | 0.04 | -0.12 | 2.52 | 2.43 | 2.58 | 0.09 | -0.01 | 0.02 | 1.242 | 1.011 | 112.75 | 18.2 |
| 11.1 | 0.63 | 0.94 | 0.39 | -0.16 | 0.04 | -0.10 | 2.55 | 2.47 | 2.47 | 0.08 | -0.04 | 0.02 | 1.272 | 0.982 | 110.48 | 17.1 |
| 11.2 | 0.68 | 0.92 | 0.43 | -0.16 | 0.02 | -0.11 | 2.57 | 2.51 | 2.68 | -0.02 | -0.10 | 0.01 | 1.294 | 1.001 | 113.59 | 17.5 |
| 11.3 | 0.69 | 0.93 | 0.25 | -0.11 | 0.10 | -0.16 | 2.40 | 2.51 | 2.54 | -0.01 | -0.05 | 0.01 | 1.261 | 0.984 | 112.72 | 17.3 |
| 11.4 | 0.68 | 0.92 | 0.17 | -0.06 | 0.13 | -0.07 | 2.59 | 2.55 | 2.47 | -0.08 | 0.02 | -0.04 | 1.263 | 1.004 | 116.05 | 17.9 |
| 11.5 | 0.58 | 0.84 | 0.31 | 0.06 | 0.12 | -0.11 | 2.49 | 2.44 | 2.44 | -0.10 | 0.06 | 0.04 | 1.245 | 0.986 | 114.98 | 17.3 |
| 11.6 | 0.46 | 0.85 | 0.23 | 0.02 | 0.02 | -0.09 | 2.50 | 2.50 | 2.64 | 0.05 | 0.16 | -0.06 | 1.247 | 1.021 | 119.99 | 18.2 |
| 11.7 | 0.80 | 0.80 | 0.28 | 0.00 | 0.00 | 0.01 | 2.33 | 2.40 | 2.36 | 0.19 | 0.00 | -0.09 | 1.240 | 0.953 | 113.02 | 16.5 |
| 11.8 | 0.73 | 0.95 | 0.40 | -0.05 | 0.00 | 0.05 | 2.46 | 2.35 | 2.45 | 0.06 | 0.05 | -0.08 | 1.268 | 0.955 | 114.27 | 16.4 |
| 11.9 | 0.84 | 0.84 | 0.15 | -0.10 | -0.01 | -0.03 | 2.43 | 2.46 | 2.36 | 0.07 | -0.05 | 0.00 | 1.245 | 0.969 | 116.91 | 17.1 |
| 12.0 | 0.70 | 0.84 | 0.36 | -0.12 | 0.08 | -0.08 | 2.42 | 2.38 | 2.23 | 0.10 | 0.09 | 0.00 | 1.238 | 0.947 | 115.20 | 16.3 |
| 12.1 | 0.69 | 0.83 | 0.24 | -0.11 | -0.06 | 0.03 | 2.36 | 2.38 | 2.45 | -0.05 | -0.01 | 0.02 | 1.235 | 0.970 | 118.97 | 17.0 |
| 12.2 | 0.74 | 0.90 | 0.16 | -0.03 | 0.04 | -0.04 | 2.27 | 2.44 | 2.30 | -0.02 | -0.01 | -0.05 | 1.226 | 0.952 | 117.77 | 16.7 |
| 12.3 | 0.70 | 0.86 | 0.21 | -0.07 | -0.02 | 0.00 | 2.34 | 2.37 | 2.38 | 0.07 | -0.01 | 0.07 | 1.230 | 0.960 | 119.68 | 16.8 |
| 12.4 | 0.87 | 1.00 | 0.26 | -0.03 | 0.05 | -0.07 | 2.35 | 2.33 | 2.34 | -0.01 | 0.02 | 0.01 | 1.256 | 0.931 | 116.99 | 16.0 |
| 12.5 | 0.74 | 1.07 | 0.18 | -0.10 | -0.06 | -0.02 | 2.33 | 2.55 | 2.23 | 0.09 | 0.00 | 0.01 | 1.250 | 0.949 | 120.19 | 16.6 |
| 12.6 | 0.75 | 0.70 | 0.25 | -0.10 | 0.05 | -0.06 | 2.44 | 2.57 | 2.13 | 0.04 | -0.03 | -0.09 | 1.227 | 0.969 | 123.81 | 17.1 |
| 12.7 | 0.77 | 0.71 | 0.25 | -0.09 | -0.01 | -0.05 | 2.46 | 2.51 | 2.21 | 0.03 | -0.02 | 0.02 | 1.233 | 0.972 | 125.07 | 17.1 |
| 12.8 | 0.66 | 0.76 | 0.08 | -0.11 | 0.01 | 0.01 | 2.63 | 2.42 | 2.27 | -0.09 | -0.08 | 0.05 | 1.223 | 0.997 | 129.36 | 17.9 |
| 12.9 | 0.54 | 0.65 | 0.22 | -0.06 | 0.10 | -0.05 | 2.42 | 2.37 | 2.29 | 0.05 | -0.14 | -0.03 | 1.200 | 0.984 | 128.63 | 17.4 |
| 13.0 | 0.56 | 0.66 | 0.07 | -0.14 | 0.12 | 0.01 | 2.59 | 2.50 | 2.38 | -0.04 | 0.03 | 0.02 | 1.216 | 1.024 | 134.97 | 18.7 |
| 13.1 | 0.46 | 0.76 | 0.06 | -0.09 | 0.08 | -0.10 | 2.40 | 2.60 | 2.18 | -0.03 | 0.08 | -0.02 | 1.196 | 1.001 | 132.88 | 18.3 |
| 13.2 | 0.46 | 0.60 | -0.01 | -0.04 | 0.02 | 0.03 | 2.43 | 2.52 | 2.23 | 0.15 | 0.10 | -0.01 | 1.178 | 1.017 | 136.02 | 18.7 |
| 13.3 | 0.37 | 0.44 | -0.06 | -0.19 | 0.08 | -0.07 | 2.35 | 2.43 | 1.98 | 0.10 | 0.05 | 0.05 | 1.122 | 1.004 | 135.36 | 19.0 |
| 13.4 | 0.53 | 0.35 | -0.11 | -0.21 | 0.03 | -0.01 | 2.46 | 2.53 | 2.18 | -0.02 | 0.05 | 0.02 | 1.152 | 1.036 | 140.77 | 19.7 |
| 13.5 | 0.36 | 0.20 | -0.22 | -0.18 | 0.09 | -0.03 | 2.47 | 2.50 | 2.05 | -0.11 | 0.02 | 0.04 | 1.108 | 1.056 | 144.51 | 20.8 |
| 13.6 | 0.19 | 0.38 | -0.10 | -0.13 | 0.02 | -0.06 | 2.36 | 2.29 | 1.96 | -0.13 | 0.05 | 0.00 | 1.088 | 1.013 | 139.67 | 19.5 |
| 13.7 | 0.18 | 0.30 | -0.17 | -0.09 | -0.01 | -0.06 | 2.35 | 2.34 | 1.88 | -0.05 | 0.08 | -0.05 | 1.072 | 1.022 | 141.90 | 20.1 |
| 13.8 | 0.15 | 0.19 | -0.17 | -0.12 | -0.03 | 0.01 | 2.17 | 2.31 | 1.92 | -0.05 | 0.00 | 0.02 | 1.046 | 1.020 | 142.61 | 20.2 |
| 13.9 | 0.13 | 0.31 | -0.20 | -0.08 | 0.02 | -0.04 | 2.29 | 2.33 | 1.77 | -0.17 | 0.07 | 0.00 | 1.051 | 1.013 | 142.67 | 20.2 |
| 14.0 | 0.13 | 0.20 | -0.12 | -0.04 | 0.02 | 0.02 | 2.32 | 2.32 | 1.70 | -0.08 | 0.06 | -0.08 | 1.046 | 1.012 | 143.53 | 20.0 |
| 14.1 | 0.21 | 0.34 | -0.03 | -0.04 | 0.02 | 0.01 | 2.09 | 2.25 | 1.83 | -0.11 | 0.00 | 0.06 | 1.058 | 0.972 | 138.96 | 18.5 |
| 14.5 | 0.06 | 0.22 | -0.05 | -0.04 | -0.02 | 0.06 | 2.17 | 2.11 | 1.63 | -0.17 | -0.04 | 0.04 | 1.011 | 0.973 | 143.06 | 19.2 |
| 15.0 | -0.19 | -0.02 | -0.05 | -0.03 | -0.01 | -0.07 | 2.00 | 1.97 | 1.54 | -0.12 | -0.01 | -0.09 | 0.936 | 0.981 | 149.15 | 20.6 |
| 15.5 | -0.23 | -0.18 | -0.12 | 0.08 | 0.02 | -0.04 | 1.56 | 1.77 | 1.35 | -0.08 | 0.09 | -0.02 | 0.834 | 0.935 | 146.94 | 21.3 |
| 16.0 | -0.27 | -0.19 | -0.04 | 0.02 | 0.00 | 0.01 | 1.40 | 1.48 | 1.17 | -0.04 | 0.01 | -0.05 | 0.772 | 0.874 | 141.69 | 20.8 |
| 16.5 | -0.10 | -0.20 | -0.12 | 0.05 | 0.01 | 0.02 | 1.31 | 1.33 | 1.11 | 0.07 | 0.02 | 0.04 | 0.748 | 0.835 | 139.70 | 20.4 |
| 17.0 | -0.08 | -0.14 | -0.05 | 0.05 | -0.06 | 0.00 | 1.28 | 1.22 | 1.02 | 0.00 | 0.03 | -0.01 | 0.738 | 0.795 | 137.00 | 19.2 |
| 17.5 | -0.14 | -0.19 | -0.09 | -0.02 | -0.02 | -0.04 | 1.08 | 1.15 | 0.89 | 0.00 | 0.05 | -0.01 | 0.674 | 0.772 | 136.85 | 20.7 |
| 18.0 | -0.08 | -0.09 | 0.00 | -0.02 | -0.01 | 0.00 | 0.95 | 0.91 | 0.76 | -0.02 | -0.03 | -0.03 | 0.640 | 0.683 | 124.59 | 18.9 |
| 18.5 | -0.01 | -0.07 | 0.05 | 0.04 | 0.01 | 0.01 | 0.90 | 0.81 | 0.68 | -0.01 | 0.03 | 0.00 | 0.626 | 0.636 | 119.28 | 17.9 |
| 19.0 | -0.03 | -0.04 | 0.10 | -0.02 | -0.01 | -0.01 | 0.78 | 0.76 | 0.64 | 0.00 | 0.00 | 0.00 | 0.609 | 0.598 | 115.19 | 17.3 |
| 19.5 | -0.02 | -0.01 | 0.15 | 0.02 | 0.00 | 0.00 | 0.62 | 0.66 | 0.53 | -0.01 | 0.02 | 0.01 | 0.569 | 0.532 | 105.08 | 17.0 |
| 20.0 | 0.06 | 0.06 | 0.19 | 0.02 | 0.00 | -0.01 | 0.54 | 0.58 | 0.48 | 0.01 | 0.00 | -0.01 | 0.571 | 0.468 | 94.84 | 15.0 |
| 20.5 | 0.10 | 0.14 | 0.28 | -0.02 | -0.01 | 0.01 | 0.51 | 0.50 | 0.42 | 0.02 | -0.01 | 0.00 | 0.585 | 0.408 | 84.76 | 12.7 |
| 21.0 | 0.16 | 0.15 | 0.34 | 0.00 | 0.00 | 0.00 | 0.47 | 0.42 | 0.39 | 0.00 | -0.01 | -0.02 | 0.589 | 0.361 | 76.78 | 11.5 |

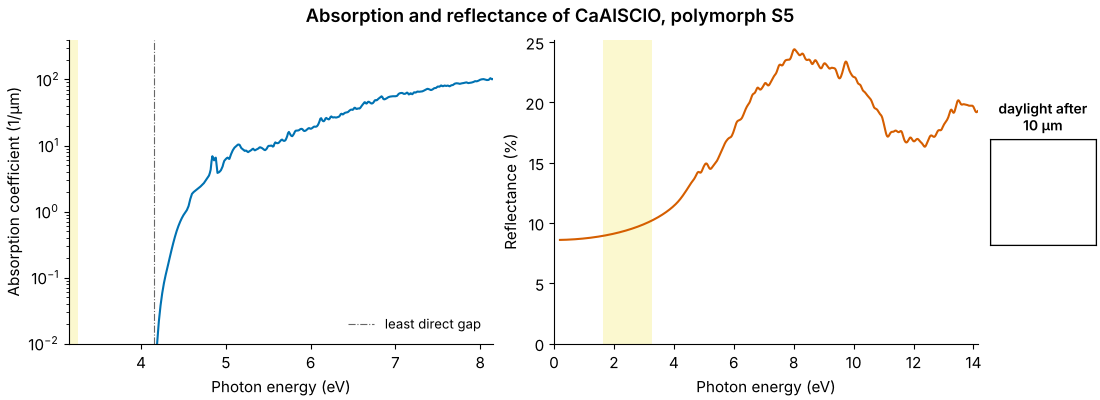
The absorption coefficient of the mean permittivity (left), and the reflectance face on as a mean over polarisations, smoothed by 0.05 eV (middle), moved up by 0.62 eV to HSE06's gap. Yellow marks the visible range. The square is the colour of daylight after 10 µm of the crystal, with no loss to reflection.

Daylight that has passed 10 µm of the crystal has the CIELAB coordinates L* 100, a* 0, b* 0, which is colourless. With no shift it has L* 100, a* 0, b* 0, which is colourless. Daylight and the eye are the CIE's standards, D65 and the observer of 1931. Excitons, which are left out, absorb below the gap, and so could colour it.

These are the most prominent peaks of the mean ε₂ between bands below 14 eV, after smoothing by 0.1 eV. The shares are those of the transitions within 0.25 eV of each, by the shells on which they start and end.

| Energy (eV) | ε₂ | Largest shares |
| --- | --- | --- |
| 8.02 | 5.07 | S p → Ca d 31% and Cl p → Ca d 30% |

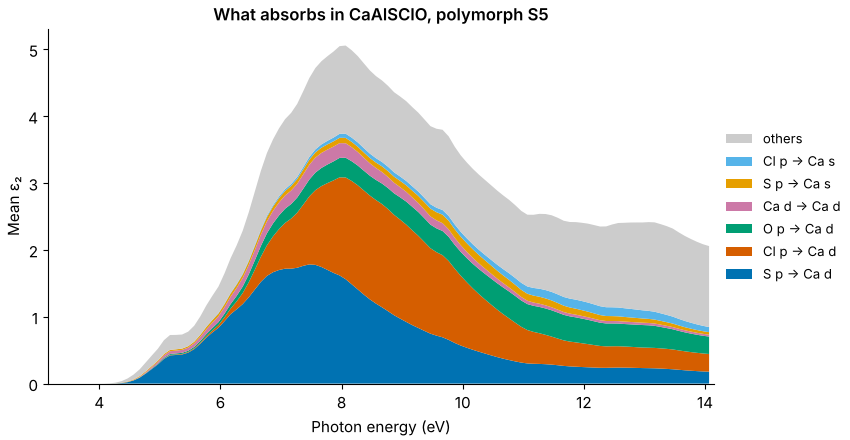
The mean ε₂, moved up by 0.62 eV to HSE06's gap, smoothed by 0.1 eV and split by the shells on which its transitions start and end. The shares are those at the coarser mesh's points, by the states' weights in the atoms' spheres.

#### Energy loss and films

A fast electron loses energy in proportion to −Im(1/ε), which peaks at a plasmon, where ε₁ passes through zero. A peak at which ε₁ stays far from zero comes from transitions between bands, and the main plasmon can lie above the range shown. Local fields, which are left out, move such peaks, and transitions above 30 eV count here only by their static part. The curve is highest near the end of its range, and isn't reliable there, since local fields can damp such a rise strongly and the calculated bands are running out.

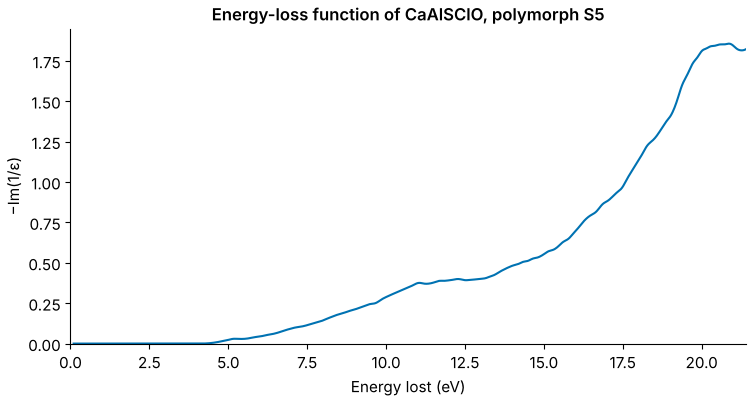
The loss function of the mean permittivity, as fast electrons would see it at small angles, moved up by 0.62 eV to HSE06's gap, smoothed by 0.1 eV.

A free-standing film of thickness d passes the share |(1 − r²) e^(iδ) / (1 − r² e^(2iδ))|² of the light, with r = (√ε − 1)/(√ε + 1) and δ = 2π √ε d/λ. The table gives it in %, for the mean permittivity.

| Wavelength (nm) | 50 nm | 200 nm | 1000 nm |
| --- | --- | --- | --- |
| 193 | 13.1 | 0.1 | 0.0 |
| 248 | 65.0 | 19.8 | 0.1 |
| 355 | 66.2 | 83.8 | 99.3 |
| 405 | 67.2 | 95.4 | 67.1 |
| 486 | 71.0 | 69.0 | 84.0 |
| 589 | 76.1 | 80.0 | 74.1 |
| 656 | 79.1 | 93.1 | 75.7 |
| 1064 | 89.9 | 77.8 | 70.7 |
| 1550 | 94.8 | 70.8 | 74.2 |
| 2500 | 97.9 | 79.3 | 71.0 |

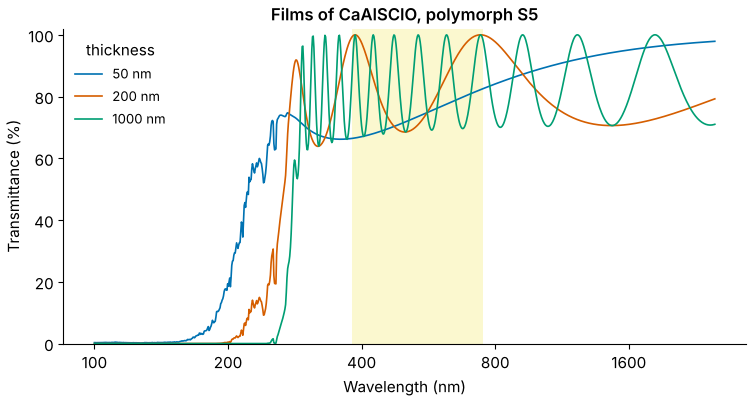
The transmittance of free-standing films of fine grains, with their interference fringes, moved up by 0.62 eV to HSE06's gap. Yellow marks the visible range.

#### Refractive index

Under the gap the principal indices are the roots of the tensor's eigenvalues, and the birefringence is the greatest less the least. The lattice's part, which lowers the index in the infrared, is left out.

| Wavelength (nm) | Least | Middle | Greatest | Mean | Birefringence |
| --- | --- | --- | --- | --- | --- |
| 355 | 1.949 | 1.956 | 1.972 | 1.959 | 0.023 |
| 405 | 1.911 | 1.919 | 1.937 | 1.922 | 0.026 |
| 486 | 1.878 | 1.886 | 1.906 | 1.890 | 0.028 |
| 589 | 1.857 | 1.865 | 1.885 | 1.869 | 0.028 |
| 656 | 1.849 | 1.857 | 1.877 | 1.861 | 0.029 |
| 1064 | 1.828 | 1.837 | 1.857 | 1.841 | 0.029 |
| 1550 | 1.822 | 1.831 | 1.851 | 1.835 | 0.029 |
| 2500 | 1.819 | 1.827 | 1.848 | 1.831 | 0.029 |
| 5000 | 1.817 | 1.826 | 1.846 | 1.830 | 0.029 |

The Abbe number is (n₅₈₉ − 1)/(n₄₈₆ − n₆₅₆) = 0.8691/0.02927 = 30. Infrared phonons and excitons, which are missing, would both lower it.

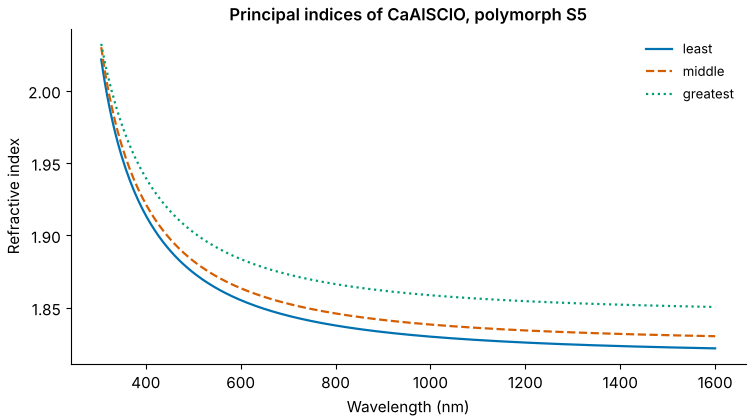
The three principal refractive indices where the crystal doesn't absorb by direct transitions, moved up by 0.62 eV to HSE06's gap. The lattice's part is left out.

Up to 3.11 eV the mean permittivity fits Sellmeier's form n² = 1.8208 + 1.5255 λ²/(λ² − 0.03054), with λ in µm, and misses by 1.1e-04 as a root mean square. From it come the group index, n − λ dn/dλ, and the dispersion of the group velocity, λ³/(2πc²) d²n/dλ². The lattice's part, which turns the dispersion negative in the infrared, is left out.

| Wavelength (nm) | Index | Group index | Dispersion (fs²/mm) |
| --- | --- | --- | --- |
| 405 | 1.922 | 2.145 | 608 |
| 486 | 1.890 | 2.028 | 417 |
| 589 | 1.869 | 1.956 | 301 |
| 656 | 1.861 | 1.928 | 256 |
| 1064 | 1.841 | 1.864 | 138 |
| 1550 | 1.835 | 1.845 | 91 |
| 2500 | 1.831 | 1.835 | 55 |

#### Excitons

The gap is indirect, so this is the exciton between the two band edges, and not the one that light makes directly. The band structure's run gave the edges' curvatures along x, y and z, as inverse masses in units of the free electron's: 1.622, 0.325, 0.005 for holes and 2.268, 2.131, 1.417 for electrons. Their means are 0.651 and 1.939, so the reduced mass is μ = 1/(0.651 + 1.939) = 0.386. With the electronic permittivity ε = 3.35, the hydrogen model binds an exciton by 13.606 eV × μ/ε² = 469 meV, at a radius of 0.529 Å × ε/μ = 4.6 Å. That radius is under 8 Å, the least at which the model is trusted here, so the number only says that the exciton is tightly bound.

#### Error bars

Each value was found again from the coarser mesh's spectrum, and with the gap raised by its own error bar. Its error bar is the root of the sum of the two changes' squares. That covers the sampling of the Brillouin zone alone, and not along a₂ and a₃, where both meshes have the same count. The last column has each value with r²SCAN+rVV10's own gap, and so shows how much it hangs on the functional. Neither covers excitons, local fields or the lattice's motion.

|  | Finer mesh | Coarser mesh | Gap raised by its error bar | ± | With no shift |
| --- | --- | --- | --- | --- | --- |
| Mean electronic permittivity after the shift | 3.346 | 3.354 | 3.339 | 0.011 | 3.515 |
| Least principal permittivity | 3.301 | 3.305 | 3.294 | 0.008 | 3.467 |
| Greatest principal permittivity | 3.406 | 3.396 | 3.398 | 0.012 | 3.579 |
| Mean index at 589 nm | 1.8691 | 1.8718 | 1.8667 | 0.0036 | 1.9262 |
| Birefringence at 589 nm without local fields | 0.0284 | 0.0244 | 0.0283 | 0.0040 | 0.0284 |
| Abbe number | 29.7 | 29.3 | 30.0 | 0.5 | 23.7 |
| Energy at which absorption first reaches 1 per µm (eV) | 4.529 | 4.504 | 4.557 | 0.037 | 3.941 |
| Absorption 0.5 eV above the least direct gap (1/µm) | 2.12 | 2.48 | 2.13 | 0.36 | 1.82 |
| Absorption 1 eV above the least direct gap (1/µm) | 10.34 | 9.56 | 10.50 | 0.80 | 9.13 |
| Reflectance at 589 nm (%) | 9.18 | 9.22 | 9.14 | 0.05 | 10.02 |

The error bar of HSE06's gaps is the 0.0285 eV between its two meshes, and covers the mesh alone.

#### Limits

The least gap is 0.09 eV under the least direct one, and absorption between the two, which needs a phonon, is left out.

The shift rests on HSE06. Another hybrid can give another gap, which the error bars don't cover.

The exciton's radius is too small for the hydrogen model, so its binding is only a rough size.

Local fields differ between the axes, so they can change the birefringence by far more than its error bar here. A self-consistent response to a field includes them, and this spectrum doesn't.



Further known sources of error: the limited number of empty bands.

## Carrier masses of CaAlSClO (S5)

The bands are VASP's, in r²SCAN, with a Hubbard U where the polymorph has one.

The values are those of state S5, which stands for the polymorph.

### The bands

The cell, in Å, is the one relaxed in r²SCAN+rVV10, with 60 atoms. Tensors below are in its Cartesian frame, directions in square brackets are the nearest short multiples of its vectors, within 8°, and k-points are fractions of its reciprocal vectors.

```
    7.4032    -0.0032    -0.0024
    2.4588    11.0914    -0.0004
    1.0972     5.3606    15.1394
```

The density was found in r²SCAN without spin–orbit coupling, in VASP, with plane waves to 500 eV on a 4×3×2 mesh. rVV10, which serves the forces, is left out.

VASP printed these iterations, with the energy, its change and the residuals:

```
       N       E                     dE             d eps       ncg     rms          rms(c)
DAV:   1    -0.618981180668E+03   -0.61898E+03   -0.13333E+01 10080   0.110E+01    0.711E+00
DAV:   2    -0.618960094113E+03    0.21087E-01   -0.74510E-01 11445   0.433E+00    0.503E+00
DAV:   3    -0.618935977037E+03    0.24117E-01   -0.27176E-01 11880   0.178E+00    0.231E+00
DAV:   4    -0.618936041856E+03   -0.64819E-04   -0.68881E-02 11100   0.104E+00    0.707E-01
DAV:   5    -0.618935487379E+03    0.55448E-03   -0.58696E-03 11490   0.235E-01    0.243E-01
DAV:   6    -0.618935637484E+03   -0.15010E-03   -0.58320E-03 11430   0.233E-01    0.137E-01
DAV:   7    -0.618935505823E+03    0.13166E-03   -0.12342E-03  9255   0.130E-01    0.546E-02
DAV:   8    -0.618935474313E+03    0.31510E-04   -0.14962E-04  6855   0.405E-02    0.147E-02
DAV:   9    -0.618935480358E+03   -0.60453E-05   -0.45493E-05  6090   0.444E-02
   1 F= -.61893548E+03 E0= -.61893548E+03  d E =-.127823E-22
```

Transport needs the bands' slopes within a few kT of each edge, which a uniform mesh smooths over where a valley is narrow. So the levels were found on a 6×4×4 mesh, and its spacing was then halved, up to three times, wherever a band bends sharply near an edge. That gave 140 distinct k-points, 52 of them on the uniform mesh. 12 valence and 12 conduction bands come within 1.2 eV of the edges, and BoltzTraP2 fitted each by a Fourier series that reaches 112 Å in real space. The density, the levels and the fit took 4749 s on 60 CPUs (Intel Xeon).

These are the levels in eV that VASP returned at those k-points, beginning with the nearest to either edge. V1 is the highest valence level and C1 the lowest conduction level.

| k | V3 | V2 | V1 | C1 | C2 | C3 |
| --- | --- | --- | --- | --- | --- | --- |
| (0, 0.5, 0.5) | 3.1183 | 3.1671 | 3.3961 | 7.3142 | 7.3760 | 7.3997 |
| (0, 0.5, 0.375) | 3.1183 | 3.1673 | 3.3960 | 7.3139 | 7.3774 | 7.4021 |
| (0, 0, 0) | 3.1356 | 3.1678 | 3.3080 | 6.8996 | 7.3179 | 7.4455 |
| (0, 0.5, 0.25) | 3.1181 | 3.1676 | 3.3958 | 7.3142 | 7.3808 | 7.4062 |
| (0, 0.5, 0.125) | 3.1180 | 3.1679 | 3.3956 | 7.3158 | 7.3842 | 7.4086 |
| (0, 0.5, 0) | 3.1179 | 3.1680 | 3.3955 | 7.3168 | 7.3855 | 7.4091 |
| (0, 0, 0.125) | 3.1355 | 3.1678 | 3.3079 | 6.9132 | 7.3168 | 7.4459 |
| (0, 0.375, 0.375) | 3.1186 | 3.1559 | 3.3806 | 7.2038 | 7.3834 | 7.4233 |
| (0, 0.375, 0.5) | 3.1184 | 3.1562 | 3.3805 | 7.2229 | 7.3804 | 7.4245 |
| (0, 0.375, 0.25) | 3.1185 | 3.1560 | 3.3804 | 7.1924 | 7.3888 | 7.4210 |
| (0, 0.375, −0.375) | 3.1182 | 3.1566 | 3.3804 | 7.2386 | 7.3810 | 7.4250 |
| (0, 0.375, 0.125) | 3.1183 | 3.1563 | 3.3802 | 7.1945 | 7.3947 | 7.4176 |
| (0, 0.375, 0) | 3.1181 | 3.1567 | 3.3801 | 7.2089 | 7.3967 | 7.4166 |
| (0, 0.375, −0.25) | 3.1180 | 3.1569 | 3.3801 | 7.2407 | 7.3856 | 7.4238 |
| (0, 0.375, −0.125) | 3.1179 | 3.1569 | 3.3800 | 7.2280 | 7.3921 | 7.4202 |
| (0.083, 0.5, 0.375) | 3.0759 | 3.1579 | 3.3655 | 7.3190 | 7.3913 | 7.4190 |
| (0.083, 0.5, 0.5) | 3.0760 | 3.1577 | 3.3655 | 7.3248 | 7.3913 | 7.4147 |
| (0.083, 0.5, −0.375) | 3.0761 | 3.1577 | 3.3654 | 7.3303 | 7.3959 | 7.4132 |
| (0.083, 0.5, 0.25) | 3.0757 | 3.1582 | 3.3653 | 7.3172 | 7.3953 | 7.4224 |
| (0.083, 0.5, −0.25) | 3.0760 | 3.1579 | 3.3652 | 7.3324 | 7.4021 | 7.4151 |
| (0.083, 0.5, 0.125) | 3.0756 | 3.1584 | 3.3651 | 7.3206 | 7.4009 | 7.4228 |
| (0.083, 0.5, −0.125) | 3.0759 | 3.1582 | 3.3651 | 7.3308 | 7.4061 | 7.4180 |
| (0.083, 0.5, 0) | 3.0757 | 3.1584 | 3.3650 | 7.3263 | 7.4055 | 7.4207 |
| (0.083, −0.375, 0.5) | 3.0777 | 3.1533 | 3.3616 | 7.2817 | 7.3822 | 7.4374 |
| (0.083, −0.375, −0.375) | 3.0779 | 3.1530 | 3.3616 | 7.2661 | 7.3833 | 7.4410 |
| (0.083, −0.375, 0.375) | 3.0774 | 3.1538 | 3.3614 | 7.2942 | 7.3853 | 7.4335 |
| (0.083, −0.375, −0.25) | 3.0779 | 3.1530 | 3.3614 | 7.2567 | 7.3876 | 7.4416 |
| (0.083, −0.375, 0.25) | 3.0773 | 3.1541 | 3.3612 | 7.2956 | 7.3919 | 7.4303 |
| (0.083, −0.375, −0.125) | 3.0778 | 3.1534 | 3.3612 | 7.2583 | 7.3935 | 7.4378 |
| (0.083, −0.375, 0) | 3.0776 | 3.1538 | 3.3610 | 7.2700 | 7.3982 | 7.4319 |
| (0.083, −0.375, 0.125) | 3.0773 | 3.1541 | 3.3610 | 7.2853 | 7.3979 | 7.4288 |
| (0, 0.125, 0.125) | 3.1270 | 3.1555 | 3.3161 | 6.9419 | 7.3366 | 7.4351 |
| (0, 0.125, 0) | 3.1269 | 3.1553 | 3.3159 | 6.9425 | 7.3360 | 7.4382 |
| (0.083, 0, 0) | 3.1086 | 3.1515 | 3.2746 | 6.9434 | 7.3325 | 7.4577 |
| (0, 0, 0.25) | 3.1352 | 3.1676 | 3.3078 | 6.9480 | 7.3140 | 7.4469 |
| (0, 0.25, 0.25) | 3.1186 | 3.1428 | 3.3452 | 7.0550 | 7.3766 | 7.4167 |
| (0, 0.25, 0.375) | 3.1184 | 3.1433 | 3.3452 | 7.0808 | 7.3707 | 7.4213 |
| (0, 0.25, 0.5) | 3.1179 | 3.1438 | 3.3450 | 7.1099 | 7.3657 | 7.4271 |
| (0, 0.25, 0.125) | 3.1185 | 3.1428 | 3.3450 | 7.0459 | 7.3791 | 7.4168 |
| (0, 0.25, −0.375) | 3.1174 | 3.1441 | 3.3448 | 7.1240 | 7.3642 | 7.4314 |
| (0, 0.25, 0) | 3.1180 | 3.1431 | 3.3447 | 7.0576 | 7.3764 | 7.4220 |
| (0, 0.25, −0.25) | 3.1173 | 3.1440 | 3.3446 | 7.1128 | 7.3664 | 7.4321 |
| (0, 0.25, −0.125) | 3.1175 | 3.1436 | 3.3446 | 7.0847 | 7.3711 | 7.4284 |
| (0.083, 0, 0.125) | 3.1090 | 3.1512 | 3.2743 | 6.9561 | 7.3315 | 7.4601 |
| (0.083, 0, −0.125) | 3.1081 | 3.1517 | 3.2747 | 6.9566 | 7.3314 | 7.4561 |
| (0.083, 0.375, 0.375) | 3.0764 | 3.1409 | 3.3380 | 7.1997 | 7.3957 | 7.4292 |
| (0.083, 0.375, 0.25) | 3.0762 | 3.1410 | 3.3379 | 7.1884 | 7.3975 | 7.4301 |
| (0.083, 0.375, 0.5) | 3.0764 | 3.1409 | 3.3379 | 7.2194 | 7.3925 | 7.4312 |
| (0.083, 0.375, −0.375) | 3.0763 | 3.1410 | 3.3378 | 7.2362 | 7.3901 | 7.4352 |
| (0.083, 0.375, 0.125) | 3.0760 | 3.1411 | 3.3377 | 7.1911 | 7.3974 | 7.4334 |
| (0.083, 0.375, 0) | 3.0759 | 3.1412 | 3.3376 | 7.2063 | 7.3954 | 7.4372 |
| (0.083, 0.375, −0.25) | 3.0762 | 3.1412 | 3.3376 | 7.2391 | 7.3903 | 7.4385 |
| (0.083, 0.375, −0.125) | 3.0760 | 3.1412 | 3.3375 | 7.2263 | 7.3926 | 7.4393 |
| (0, 0.125, 0.25) | 3.1267 | 3.1558 | 3.3161 | 6.9656 | 7.3345 | 7.4346 |
| (0.083, 0.125, 0.125) | 3.1028 | 3.1502 | 3.2766 | 6.9665 | 7.3382 | 7.4583 |
| (0.083, −0.25, −0.375) | 3.0819 | 3.1311 | 3.3286 | 7.1452 | 7.3804 | 7.4389 |
| (0.083, −0.25, 0.5) | 3.0814 | 3.1318 | 3.3285 | 7.1712 | 7.3772 | 7.4429 |
| (0.083, −0.25, −0.25) | 3.0822 | 3.1306 | 3.3285 | 7.1219 | 7.3876 | 7.4327 |
| (0, 0.125, −0.125) | 3.1266 | 3.1552 | 3.3156 | 6.9671 | 7.3331 | 7.4421 |
| (0.083, −0.25, −0.125) | 3.0821 | 3.1306 | 3.3283 | 7.1135 | 7.3957 | 7.4263 |
| (0.083, −0.25, 0.375) | 3.0810 | 3.1322 | 3.3282 | 7.1836 | 7.3792 | 7.4433 |
| (0.083, 0.125, 0) | 3.1025 | 3.1501 | 3.2766 | 6.9675 | 7.3373 | 7.4600 |
| (0.083, −0.25, 0) | 3.0817 | 3.1311 | 3.3280 | 7.1239 | 7.3986 | 7.4253 |
| (0.083, −0.25, 0.25) | 3.0810 | 3.1322 | 3.3280 | 7.1734 | 7.3852 | 7.4393 |
| (0.083, −0.25, 0.125) | 3.0813 | 3.1317 | 3.3279 | 7.1482 | 7.3930 | 7.4319 |
| (0, 0.125, 0.375) | 3.1263 | 3.1560 | 3.3160 | 7.0024 | 7.3310 | 7.4367 |
| (0, 0.125, 0.5) | 3.1259 | 3.1559 | 3.3158 | 7.0314 | 7.3283 | 7.4401 |
| (0, 0.125, −0.375) | 3.1259 | 3.1557 | 3.3156 | 7.0321 | 7.3278 | 7.4434 |
| (0, 0.125, −0.25) | 3.1261 | 3.1554 | 3.3155 | 7.0040 | 7.3298 | 7.4444 |
| (0, 0, 0.375) | 3.1349 | 3.1675 | 3.3076 | 6.9863 | 7.3114 | 7.4474 |
| (0, 0, 0.5) | 3.1348 | 3.1675 | 3.3075 | 7.0034 | 7.3103 | 7.4473 |
| (0.083, 0, 0.25) | 3.1088 | 3.1510 | 3.2740 | 6.9887 | 7.3291 | 7.4621 |
| (0.083, 0.125, 0.25) | 3.1029 | 3.1501 | 3.2765 | 6.9889 | 7.3375 | 7.4574 |
| (0.083, 0, −0.25) | 3.1076 | 3.1517 | 3.2747 | 6.9896 | 7.3289 | 7.4560 |
| (0.083, 0.125, −0.125) | 3.1022 | 3.1499 | 3.2764 | 6.9914 | 7.3353 | 7.4614 |
| (0.083, 0.25, 0.25) | 3.0836 | 3.1336 | 3.2990 | 7.0625 | 7.3716 | 7.4403 |
| (0.083, 0.25, 0.125) | 3.0834 | 3.1334 | 3.2989 | 7.0540 | 7.3701 | 7.4443 |
| (0.083, 0.25, 0.375) | 3.0836 | 3.1336 | 3.2989 | 7.0874 | 7.3707 | 7.4395 |
| (0.083, 0.25, 0.5) | 3.0834 | 3.1336 | 3.2988 | 7.1158 | 7.3676 | 7.4426 |
| (0.083, 0.25, 0) | 3.0832 | 3.1332 | 3.2987 | 7.0661 | 7.3673 | 7.4492 |
| (0.083, 0.25, −0.375) | 3.0832 | 3.1335 | 3.2986 | 7.1302 | 7.3646 | 7.4474 |
| (0.083, 0.25, −0.25) | 3.0830 | 3.1333 | 3.2985 | 7.1201 | 7.3635 | 7.4513 |
| (0.083, 0.25, −0.125) | 3.0830 | 3.1332 | 3.2985 | 7.0929 | 7.3647 | 7.4521 |
| (0.083, −0.125, −0.125) | 3.0936 | 3.1295 | 3.2907 | 7.0014 | 7.3600 | 7.4390 |
| (0.083, −0.125, 0) | 3.0938 | 3.1291 | 3.2903 | 7.0018 | 7.3602 | 7.4420 |
| (0.083, −0.125, −0.25) | 3.0930 | 3.1301 | 3.2909 | 7.0236 | 7.3565 | 7.4396 |
| (0.083, −0.125, −0.375) | 3.0923 | 3.1307 | 3.2908 | 7.0579 | 7.3521 | 7.4430 |
| (0.083, −0.125, 0.5) | 3.0919 | 3.1309 | 3.2906 | 7.0845 | 7.3496 | 7.4477 |
| (0.083, −0.125, 0.375) | 3.0920 | 3.1306 | 3.2902 | 7.0848 | 7.3500 | 7.4516 |
| (0.083, −0.125, 0.125) | 3.0934 | 3.1294 | 3.2901 | 7.0245 | 7.3572 | 7.4474 |
| (0.083, −0.125, 0.25) | 3.0926 | 3.1300 | 3.2900 | 7.0586 | 7.3531 | 7.4516 |
| (0.167, 0.5, 0.5) | 2.9568 | 3.1378 | 3.2843 | 7.3555 | 7.4145 | 7.4618 |
| (0.167, 0.5, 0.25) | 2.9565 | 3.1381 | 3.2841 | 7.3486 | 7.4139 | 7.4728 |
| (0.167, 0.5, −0.25) | 2.9568 | 3.1378 | 3.2841 | 7.3639 | 7.4256 | 7.4618 |
| (0.167, 0.5, 0) | 2.9565 | 3.1382 | 3.2838 | 7.3574 | 7.4242 | 7.4723 |
| (0.083, 0.125, 0.375) | 3.1027 | 3.1499 | 3.2763 | 7.0240 | 7.3356 | 7.4578 |
| (0.083, 0.125, −0.25) | 3.1021 | 3.1497 | 3.2762 | 7.0268 | 7.3333 | 7.4615 |
| (0.083, 0.125, 0.5) | 3.1024 | 3.1498 | 3.2761 | 7.0519 | 7.3337 | 7.4589 |
| (0.083, 0.125, −0.375) | 3.1022 | 3.1497 | 3.2761 | 7.0532 | 7.3326 | 7.4603 |
| (0.083, 0, −0.375) | 3.1075 | 3.1515 | 3.2745 | 7.0256 | 7.3265 | 7.4571 |
| (0.083, 0, 0.5) | 3.1078 | 3.1512 | 3.2742 | 7.0412 | 7.3257 | 7.4595 |
| (0.083, 0, 0.375) | 3.1084 | 3.1510 | 3.2740 | 7.0248 | 7.3267 | 7.4619 |
| (0.167, −0.25, 0.5) | 2.9640 | 3.1233 | 3.2684 | 7.2816 | 7.4004 | 7.4798 |
| (0.167, −0.25, −0.25) | 2.9641 | 3.1227 | 3.2684 | 7.2436 | 7.4075 | 7.4733 |
| (0.167, −0.25, 0) | 2.9641 | 3.1231 | 3.2678 | 7.2456 | 7.4202 | 7.4615 |
| (0.167, −0.25, 0.25) | 2.9640 | 3.1237 | 3.2678 | 7.2834 | 7.4112 | 7.4706 |
| (0.167, 0, 0) | 3.0371 | 3.1289 | 3.1943 | 7.0628 | 7.3722 | 7.4897 |
| (0.167, 0.25, 0.25) | 3.0056 | 3.1218 | 3.1986 | 7.1382 | 7.3824 | 7.4901 |
| (0.167, 0.25, 0) | 3.0053 | 3.1216 | 3.1983 | 7.1431 | 7.3792 | 7.4940 |
| (0.167, 0.25, 0.5) | 3.0055 | 3.1215 | 3.1983 | 7.1816 | 7.3866 | 7.4839 |
| (0.167, 0.25, −0.25) | 3.0052 | 3.1213 | 3.1980 | 7.1876 | 7.3823 | 7.4883 |
| (0.167, 0, 0.25) | 3.0374 | 3.1286 | 3.1935 | 7.1002 | 7.3689 | 7.4982 |
| (0.167, 0, −0.25) | 3.0362 | 3.1288 | 3.1950 | 7.1013 | 7.3709 | 7.4834 |
| (0.167, 0, 0.5) | 3.0365 | 3.1286 | 3.1941 | 7.1429 | 7.3681 | 7.4907 |
| (0.333, −0.25, −0.25) | 2.7114 | 3.1171 | 3.1449 | 7.4000 | 7.5005 | 7.6328 |
| (0.333, −0.25, 0.5) | 2.7112 | 3.1181 | 3.1441 | 7.3991 | 7.5098 | 7.6310 |
| (0.333, −0.25, 0) | 2.7092 | 3.1181 | 3.1438 | 7.4056 | 7.5002 | 7.6274 |
| (0.333, −0.25, 0.25) | 2.7089 | 3.1193 | 3.1429 | 7.4046 | 7.5095 | 7.6256 |
| (0.5, 0.25, 0.25) | 2.6507 | 3.0809 | 3.1241 | 7.3950 | 7.5373 | 7.6802 |
| (0.5, 0.25, 0) | 2.6494 | 3.0811 | 3.1239 | 7.3953 | 7.5381 | 7.6936 |
| (0.5, 0.25, 0.5) | 2.6508 | 3.0818 | 3.1232 | 7.3934 | 7.5395 | 7.6719 |
| (0.5, 0.25, −0.25) | 2.6495 | 3.0819 | 3.1229 | 7.3937 | 7.5399 | 7.6820 |
| (0.333, 0.25, 0.25) | 2.8082 | 3.0596 | 3.1216 | 7.3373 | 7.4840 | 7.6028 |
| (0.333, 0.25, 0) | 2.8082 | 3.0600 | 3.1209 | 7.3372 | 7.4994 | 7.5769 |
| (0.333, 0.25, 0.5) | 2.8075 | 3.0600 | 3.1208 | 7.3412 | 7.4976 | 7.6021 |
| (0.333, 0.25, −0.25) | 2.8074 | 3.0604 | 3.1202 | 7.3412 | 7.5153 | 7.5743 |
| (0.333, 0.5, 0.5) | 2.7497 | 3.0711 | 3.1071 | 7.3731 | 7.5049 | 7.6120 |
| (0.333, 0.5, −0.25) | 2.7494 | 3.0709 | 3.1070 | 7.3763 | 7.5054 | 7.6224 |
| (0.333, 0.5, 0.25) | 2.7487 | 3.0723 | 3.1059 | 7.3716 | 7.5095 | 7.6116 |
| (0.333, 0.5, 0) | 2.7485 | 3.0720 | 3.1058 | 7.3748 | 7.5099 | 7.6213 |
| (0.333, 0, −0.25) | 2.8585 | 3.0761 | 3.1051 | 7.3661 | 7.5107 | 7.5648 |
| (0.333, 0, 0) | 2.8591 | 3.0764 | 3.1044 | 7.3609 | 7.5021 | 7.5830 |
| (0.333, 0, 0.5) | 2.8588 | 3.0769 | 3.1037 | 7.3764 | 7.5012 | 7.5792 |
| (0.333, 0, 0.25) | 2.8594 | 3.0773 | 3.1029 | 7.3720 | 7.4943 | 7.5962 |
| (0.5, 0, 0) | 2.7965 | 3.0572 | 3.0931 | 7.4298 | 7.5636 | 7.6664 |
| (0.5, 0, 0.25) | 2.7959 | 3.0575 | 3.0928 | 7.4307 | 7.5526 | 7.6627 |
| (0.5, 0.5, 0.5) | 2.7941 | 2.9604 | 3.0926 | 7.3708 | 7.5250 | 7.6829 |
| (0.5, 0, 0.5) | 2.7954 | 3.0578 | 3.0925 | 7.4315 | 7.5429 | 7.6622 |
| (0.5, 0.5, 0.25) | 2.7939 | 2.9606 | 3.0921 | 7.3698 | 7.5273 | 7.6958 |
| (0.5, 0.5, 0) | 2.7938 | 2.9608 | 3.0915 | 7.3691 | 7.5292 | 7.7204 |

BoltzTraP2 returned 3.3960 eV for the valence band's top and 6.8996 eV for the conduction band's bottom. Their difference is a gap of 3.504 eV, against 3.470 eV in the run that relaxed the cell, which had rVV10 and other settings. A semilocal gap is too narrow, and a hybrid functional widens it by mixing in exact exchange. In separate runs in our DFT code, the dielectric-dependent hybrid of r²SCAN made this state's gap 2.006 eV wider than r²SCAN did, so for transport the two sides were moved that much further apart. That matters only for carriers that heat excites across it, and leaves the masses as they are.

A series can swing between its points, so 32 further k-points beside the edges were calculated and kept out of the fit:

| k | V1 calculated | V1 fitted | C1 calculated | C1 fitted |
| --- | --- | --- | --- | --- |
| (0.012, −0.007, 0.011) | 3.3073 | 3.3074 | 6.9010 | 6.9010 |
| (0.009, 0.039, −0.028) | 3.3081 | 3.3082 | 6.9055 | 6.9054 |
| (−0.032, 0.024, 0.071) | 3.3035 | 3.3037 | 6.9121 | 6.9121 |
| (−0.059, 0.102, −0.057) | 3.2996 | 3.2995 | 6.9678 | 6.9678 |
| (0.012, −0.007, 0.261) | 3.3070 | 3.3071 | 6.9538 | 6.9538 |
| (0.009, 0.039, 0.222) | 3.3080 | 3.3081 | 6.9364 | 6.9363 |
| (−0.032, 0.024, 0.321) | 3.3034 | 3.3035 | 6.9757 | 6.9757 |
| (−0.059, 0.102, 0.193) | 3.3002 | 3.3001 | 6.9739 | 6.9737 |
| (0.012, −0.007, −0.489) | 3.3069 | 3.3069 | 7.0042 | 7.0042 |
| (0.009, 0.039, 0.472) | 3.3077 | 3.3078 | 7.0038 | 7.0036 |
| (−0.032, 0.024, −0.429) | 3.3030 | 3.3032 | 7.0076 | 7.0076 |
| (−0.059, 0.102, 0.443) | 3.2999 | 3.2999 | 7.0415 | 7.0415 |
| (0.012, 0.243, 0.011) | 3.3401 | 3.3404 | 7.0444 | 7.0446 |
| (0.009, 0.289, −0.028) | 3.3546 | 3.3548 | 7.1056 | 7.1039 |
| (−0.032, 0.274, 0.071) | 3.3528 | 3.3525 | 7.0936 | 7.0923 |
| (−0.059, 0.352, −0.057) | 3.3677 | 3.3677 | 7.2287 | 7.2291 |
| (0.012, 0.243, 0.261) | 3.3405 | 3.3408 | 7.0465 | 7.0468 |
| (0.009, 0.289, 0.222) | 3.3551 | 3.3552 | 7.0888 | 7.0867 |
| (−0.032, 0.274, 0.321) | 3.3532 | 3.3529 | 7.1081 | 7.1065 |
| (−0.059, 0.352, 0.193) | 3.3681 | 3.3680 | 7.2049 | 7.2047 |
| (0.012, 0.493, 0.011) | 3.3947 | 3.3947 | 7.3153 | 7.3157 |
| (0.009, −0.461, −0.028) | 3.3940 | 3.3940 | 7.3008 | 7.3036 |
| (−0.032, −0.476, 0.071) | 3.3894 | 3.3893 | 7.3099 | 7.3119 |
| (−0.059, −0.398, −0.057) | 3.3626 | 3.3629 | 7.2197 | 7.2217 |
| (0.012, 0.493, 0.261) | 3.3950 | 3.3950 | 7.3092 | 7.3104 |
| (0.009, −0.461, 0.222) | 3.3942 | 3.3941 | 7.3124 | 7.3120 |
| (−0.032, −0.476, 0.321) | 3.3898 | 3.3897 | 7.3135 | 7.3147 |
| (−0.059, −0.398, 0.193) | 3.3626 | 3.3628 | 7.2524 | 7.2544 |
| (0.012, 0.493, −0.489) | 3.3953 | 3.3953 | 7.3133 | 7.3136 |
| (0.009, −0.461, 0.472) | 3.3945 | 3.3945 | 7.3036 | 7.3055 |
| (−0.032, −0.476, −0.429) | 3.3899 | 3.3899 | 7.2993 | 7.3031 |
| (−0.059, −0.398, 0.443) | 3.3629 | 3.3632 | 7.2440 | 7.2464 |

Over all the bands, weighted by how near each level is to its edge, the root mean square miss is 0.4 meV. The series doesn't overshoot the calculated edges.

### Valleys and band edges

A valley is a minimum of a band's distance from the gap. Minima with a barrier of under 15 meV between them count as one valley, which is placed at a point of symmetry if it holds one, and its depth is that of its lowest point. These lie within 0.3 eV of their edge. Copies are those that symmetry makes, less any that are joined in that way, and more copies or bands hold more carriers at the same energy.

| Carriers | k | Depth (eV) | Copies | Bands |
| --- | --- | --- | --- | --- |
| holes | (0, 0.5, 0.5) | 0.000 | 1 | 1 |
| holes | (0, 0.5, 0) | 0.228 | 1 | 1 |
| holes | (0, 0, 0) | 0.228 | 1 | 1 |
| holes | (0, 0, 0) | 0.261 | 1 | 1 |
| electrons | (0, 0, 0) | 0.000 | 1 | 1 |

The highest valence band is 0.30 eV wide among the calculated points, and the lowest conduction band 0.53 eV.

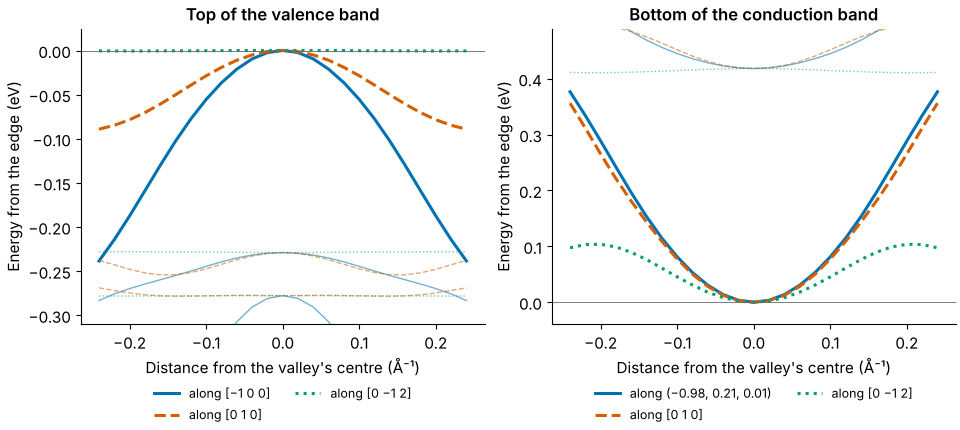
The interpolated bands of CaAlSClO (S5) near each edge, in r²SCAN, along the three principal axes of that side's conductivity. Thick lines are the band at the edge, and thin ones any of the next three that come into view. The two panels have their own scales.

The band at the holes' edge, in eV from that edge, through k = (0, 0.5, 0.5):

| Distance (Å⁻¹) | Along [−1 0 0] | Along [0 1 0] | Along [0 −1 2] |
| --- | --- | --- | --- |
| −0.24 | −0.2384 | −0.0891 | −0.0004 |
| −0.22 | −0.2142 | −0.0847 | −0.0005 |
| −0.20 | −0.1873 | −0.0784 | −0.0005 |
| −0.18 | −0.1588 | −0.0703 | −0.0005 |
| −0.16 | −0.1301 | −0.0607 | −0.0004 |
| −0.14 | −0.1026 | −0.0501 | −0.0003 |
| −0.12 | −0.0775 | −0.0392 | −0.0003 |
| −0.10 | −0.0554 | −0.0286 | −0.0002 |
| −0.08 | −0.0365 | −0.0191 | −0.0001 |
| −0.06 | −0.0211 | −0.0110 | 0.0000 |
| −0.04 | −0.0095 | −0.0050 | 0.0000 |
| −0.02 | −0.0023 | −0.0012 | 0.0001 |
| 0.00 | 0.0001 | 0.0001 | 0.0001 |
| 0.02 | −0.0023 | −0.0012 | 0.0001 |
| 0.04 | −0.0095 | −0.0050 | 0.0000 |
| 0.06 | −0.0211 | −0.0110 | 0.0000 |
| 0.08 | −0.0365 | −0.0191 | −0.0001 |
| 0.10 | −0.0554 | −0.0286 | −0.0002 |
| 0.12 | −0.0775 | −0.0392 | −0.0003 |
| 0.14 | −0.1026 | −0.0501 | −0.0003 |
| 0.16 | −0.1301 | −0.0607 | −0.0004 |
| 0.18 | −0.1588 | −0.0703 | −0.0005 |
| 0.20 | −0.1873 | −0.0784 | −0.0005 |
| 0.22 | −0.2142 | −0.0847 | −0.0005 |
| 0.24 | −0.2384 | −0.0891 | −0.0004 |

Its rise is its mean move away from the gap at ±0.04 Å⁻¹, and a parabola has m/mₑ = 3.81 eV Å² × k² over that rise. These masses are the fitted series' at this one point, and the next section's average over all the warm carriers.

| Along | Rise (meV) | Mass (mₑ) |
| --- | --- | --- |
| [−1 0 0] | 9.60 | 0.63 |
| [0 1 0] | 5.10 | 1.2 |
| [0 −1 2] | 0.10 | flat |

The band at the electrons' edge, in eV from that edge, through k = (0, 0, 0):

| Distance (Å⁻¹) | Along (−0.98, 0.21, 0.01) | Along [0 1 0] | Along [0 −1 2] |
| --- | --- | --- | --- |
| −0.24 | 0.3767 | 0.3563 | 0.0974 |
| −0.22 | 0.3341 | 0.3116 | 0.1032 |
| −0.20 | 0.2886 | 0.2652 | 0.1037 |
| −0.18 | 0.2419 | 0.2211 | 0.0989 |
| −0.16 | 0.1960 | 0.1807 | 0.0893 |
| −0.14 | 0.1531 | 0.1434 | 0.0763 |
| −0.12 | 0.1146 | 0.1089 | 0.0611 |
| −0.10 | 0.0812 | 0.0774 | 0.0454 |
| −0.08 | 0.0530 | 0.0500 | 0.0307 |
| −0.06 | 0.0304 | 0.0282 | 0.0179 |
| −0.04 | 0.0137 | 0.0124 | 0.0082 |
| −0.02 | 0.0035 | 0.0031 | 0.0021 |
| 0.00 | 0.0000 | 0.0000 | 0.0000 |
| 0.02 | 0.0035 | 0.0031 | 0.0021 |
| 0.04 | 0.0137 | 0.0124 | 0.0082 |
| 0.06 | 0.0304 | 0.0282 | 0.0179 |
| 0.08 | 0.0530 | 0.0500 | 0.0307 |
| 0.10 | 0.0812 | 0.0774 | 0.0454 |
| 0.12 | 0.1146 | 0.1089 | 0.0611 |
| 0.14 | 0.1531 | 0.1434 | 0.0763 |
| 0.16 | 0.1960 | 0.1807 | 0.0893 |
| 0.18 | 0.2419 | 0.2211 | 0.0989 |
| 0.20 | 0.2886 | 0.2652 | 0.1037 |
| 0.22 | 0.3341 | 0.3116 | 0.1032 |
| 0.24 | 0.3767 | 0.3563 | 0.0974 |

Its rises and masses are found in the same way.

| Along | Rise (meV) | Mass (mₑ) |
| --- | --- | --- |
| (−0.98, 0.21, 0.01) | 13.70 | 0.44 |
| [0 1 0] | 12.40 | 0.49 |
| [0 −1 2] | 8.20 | 0.74 |

### Effective masses

The mass that counts for conduction averages over every valley and band that the carriers occupy. With one time τ between collisions, σ = ne²τ/m, so the calculated σ/τ and n give the tensor 1/m without any knowledge of τ.

For holes at 300 K, BoltzTraP2 returned these densities and conductivities, with σ/τ in 10¹⁶ S/(m s):

| Fermi level into the band (eV) | Holes per cm³ | xx | xy | xz | yy | yz | zz |
| --- | --- | --- | --- | --- | --- | --- | --- |
| −0.220 | 1.41×10¹⁶ | 0.0574 | −0.0037 | 0.0000 | 0.0228 | 0.0000 | 0.0000 |
| −0.200 | 3.06×10¹⁶ | 0.1244 | −0.0080 | 0.0000 | 0.0494 | 0.0000 | 0.0000 |
| −0.180 | 6.63×10¹⁶ | 0.2695 | −0.0173 | −0.0001 | 0.1070 | 0.0000 | 0.0000 |
| −0.160 | 1.44×10¹⁷ | 0.5840 | −0.0374 | −0.0002 | 0.2319 | 0.0000 | 0.0000 |
| −0.140 | 3.11×10¹⁷ | 1.2644 | −0.0810 | −0.0004 | 0.5019 | 0.0000 | 0.0000 |
| −0.120 | 6.72×10¹⁷ | 2.7342 | −0.1752 | −0.0009 | 1.0847 | 0.0001 | 0.0001 |
| −0.100 | 1.45×10¹⁸ | 5.8956 | −0.3773 | −0.0019 | 2.3358 | 0.0002 | 0.0002 |
| −0.080 | 3.11×10¹⁸ | 12.6366 | −0.8068 | −0.0041 | 4.9931 | 0.0004 | 0.0005 |
| −0.060 | 6.59×10¹⁸ | 26.7515 | −1.6999 | −0.0086 | 10.5097 | 0.0008 | 0.0010 |
| −0.040 | 1.36×10¹⁹ | 55.2626 | −3.4775 | −0.0178 | 21.4537 | 0.0015 | 0.0019 |
| −0.020 | 2.70×10¹⁹ | 109.2210 | −6.7425 | −0.0352 | 41.4096 | 0.0030 | 0.0036 |
| 0.000 | 5.01×10¹⁹ | 201.4670 | −12.0151 | −0.0650 | 73.1048 | 0.0054 | 0.0061 |
| +0.020 | 8.52×10¹⁹ | 340.2200 | −19.1901 | −0.1099 | 114.6450 | 0.0086 | 0.0091 |

Between those rows, the 1.0×10¹⁷ holes per cm³ of a net doping of 10¹⁷ have this σ/τ, in the same unit:

```
    0.4067    -0.0261    -0.0001
   -0.0261     0.1615     0.0000
   -0.0001     0.0000     0.0000
```

Dividing by ne²/mₑ = 0.2818, also in that unit, gives 1/m in 1/mₑ:

```
    1.443    -0.093     0.000
   -0.093     0.573     0.000
    0.000     0.000     0.000
```

Its principal masses are 0.69 along [1 0 0], 1.8 along [0 1 0] and over 30 along [0 −1 2]. The conductivity mass of grains side by side is their harmonic mean, 1.49 mₑ. The Fermi level lies 0.169 eV from the edge, inside the gap, where one parabolic band of free electrons would hold 3.58×10¹⁶ per cm³. The density-of-states mass is therefore (1.00×10¹⁷/3.58×10¹⁶)^(2/3) = 1.98 mₑ.

With four different tenths of the k-points left out of the fit, though never the two at the edges, the conductivity mass is 1.488, 1.488, 1.489 and 1.483. Its largest change, 0.0048 mₑ, is taken as the error from the sampling.

For electrons at 300 K, BoltzTraP2 returned these densities and conductivities, with σ/τ in 10¹⁶ S/(m s):

| Fermi level into the band (eV) | Electrons per cm³ | xx | xy | xz | yy | yz | zz |
| --- | --- | --- | --- | --- | --- | --- | --- |
| −0.180 | 1.06×10¹⁶ | 0.0618 | −0.0009 | −0.0006 | 0.0579 | −0.0009 | 0.0285 |
| −0.160 | 2.29×10¹⁶ | 0.1340 | −0.0020 | −0.0013 | 0.1255 | −0.0019 | 0.0617 |
| −0.140 | 4.96×10¹⁶ | 0.2902 | −0.0043 | −0.0029 | 0.2718 | −0.0040 | 0.1335 |
| −0.120 | 1.07×10¹⁷ | 0.6280 | −0.0093 | −0.0063 | 0.5881 | −0.0087 | 0.2888 |
| −0.100 | 2.32×10¹⁷ | 1.3561 | −0.0200 | −0.0136 | 1.2698 | −0.0188 | 0.6232 |
| −0.080 | 4.99×10¹⁷ | 2.9155 | −0.0430 | −0.0291 | 2.7301 | −0.0405 | 1.3376 |
| −0.060 | 1.06×10¹⁸ | 6.2110 | −0.0914 | −0.0619 | 5.8164 | −0.0859 | 2.8396 |
| −0.040 | 2.23×10¹⁸ | 12.9926 | −0.1902 | −0.1290 | 12.1685 | −0.1786 | 5.8970 |
| −0.020 | 4.52×10¹⁸ | 26.2805 | −0.3816 | −0.2591 | 24.6177 | −0.3567 | 11.7567 |
| 0.000 | 8.70×10¹⁸ | 50.3465 | −0.7226 | −0.4898 | 47.1640 | −0.6677 | 21.9249 |
| +0.020 | 1.56×10¹⁹ | 89.6311 | −1.2741 | −0.8519 | 83.9291 | −1.1440 | 37.2841 |
| +0.040 | 2.59×10¹⁹ | 147.1320 | −2.1019 | −1.3436 | 137.5550 | −1.7739 | 56.9963 |
| +0.060 | 4.00×10¹⁹ | 223.8260 | −3.3025 | −1.9154 | 208.5700 | −2.4964 | 78.3011 |
| +0.080 | 5.79×10¹⁹ | 319.1370 | −5.0228 | −2.4829 | 295.8700 | −3.2260 | 97.4666 |
| +0.100 | 7.97×10¹⁹ | 431.0710 | −7.4389 | −2.9579 | 397.0820 | −3.8881 | 111.3080 |

Between those rows, the 1.0×10¹⁷ electrons per cm³ of a net doping of 10¹⁷ have this σ/τ, in the same unit:

```
    0.5850    -0.0086    -0.0058
   -0.0086     0.5477    -0.0081
   -0.0058    -0.0081     0.2691
```

Dividing by ne²/mₑ = 0.2818, also in that unit, gives 1/m in 1/mₑ:

```
    2.076    -0.031    -0.021
   -0.031     1.944    -0.029
   -0.021    -0.029     0.955
```

Its principal masses are 0.48 along (0.98, −0.21, −0.01), 0.52 along [0 1 0] and 1.0 along [0 −1 2]. The conductivity mass of grains side by side is their harmonic mean, 0.603 mₑ. The Fermi level lies 0.122 eV from the edge, inside the gap, where one parabolic band of free electrons would hold 2.25×10¹⁷ per cm³. The density-of-states mass is therefore (1.00×10¹⁷/2.25×10¹⁷)^(2/3) = 0.583 mₑ.

With four different tenths of the k-points left out of the fit, though never the two at the edges, the conductivity mass is 0.6003, 0.6032, 0.6033 and 0.6025. Its largest change, 0.0028 mₑ, is taken as the error from the sampling. BoltzTraP2's four fits and sums, for both carriers, took 11 s on 4 CPUs (Intel Xeon @ 2.80GHz).

Hotter carriers reach further from the edge, where a band is no longer a parabola and other valleys begin:

| Carriers | T (K) | Lightest | Middle | Heaviest | Conductivity mass | Density-of-states mass |
| --- | --- | --- | --- | --- | --- | --- |
| holes | 300 | 0.688 | 1.78 | over 30 | 1.49 | 1.98 |
| holes | 600 | 0.820 | 2.96 | over 30 | 1.93 | 1.77 |
| holes | 900 | 1.09 | 4.67 | over 30 | 2.65 | 1.80 |
| electrons | 300 | 0.480 | 0.516 | 1.05 | 0.603 | 0.583 |
| electrons | 600 | 0.529 | 0.577 | 1.77 | 0.716 | 0.627 |
| electrons | 900 | 0.624 | 0.693 | 2.91 | 0.886 | 0.672 |

### The undoped crystal

A band holds carriers as N = 2(m kT/2πħ²)^(3/2) levels at its edge would, with m the density-of-states mass above. Heat then excites nᵢ = √(N_c N_v) exp(−E_g/2kT) of each kind. The gap is 3.504 + 2.006 = 5.510 eV, with the correction from the dielectric-dependent hybrid of r²SCAN, and is kept at its value for atoms at rest. Hybrids differ in how much exact exchange they mix in, and so in the gap. In the calculation of this polymorph's optics, HSE06 widens it by 4.061 − 3.443 = 0.618 eV. That would multiply nᵢ at 300 K by exp((2.006 − 0.618) eV/2kT), which is about 4.6×10¹¹, and shows how uncertain nᵢ is.

| T (K) | N_c (per cm³) | N_v (per cm³) | E_g/2kT | nᵢ (per cm³) | Fermi level above the valence top (eV) |
| --- | --- | --- | --- | --- | --- |
| 300 | 1.12×10¹⁹ | 7.00×10¹⁹ | 106.56 | 1.47×10⁻²⁷ | 2.779 |
| 600 | 3.52×10¹⁹ | 1.67×10²⁰ | 53.28 | 5.57×10⁻⁴ | 2.795 |
| 900 | 7.18×10¹⁹ | 3.16×10²⁰ | 35.52 | 56400 | 2.812 |

### The Hall effect

With one kind of carrier alone, a Hall measurement gives n/r in place of the carriers' density n. With one time between collisions, the factor r is 1 for a single parabolic band, and departs from it where bands are warped or where light and heavy carriers conduct together. The sums were taken on a mesh of 75×49×33. For each carrier, S is the sum of v²(−∂f/∂E) along an axis, in 1/mₑ, and A is that of the slopes times the band's curvature in the plane of two axes, in 1/mₑ². For a field along axis 3, r₃ = A₁₂/(S₁S₂), and likewise for the others. None is given where the carriers would have to move along an axis with a mass over 3, since they would hop. A time that changes with energy would raise r. The fit and these sums took 6 s on 16 CPUs (Intel Xeon @ 2.80GHz).

For holes, axes 1, 2 and 3 lie along [−1 0 0], [0 1 0] and [0 −1 2].

| T (K) | Per cm³ | S₁ | S₂ | S₃ | A₂₃ | A₁₃ | A₁₂ | r₃ |
| --- | --- | --- | --- | --- | --- | --- | --- | --- |
| 300 | 10¹⁷ | 1.452 | 0.5632 | 5.445×10⁻⁵ | 2.603×10⁻⁵ | 6.980×10⁻⁵ | 0.7700 | 0.94 |
| 300 | 10¹⁹ | 1.449 | 0.5531 | 5.158×10⁻⁵ | 2.338×10⁻⁵ | 6.450×10⁻⁵ | 0.7507 | 0.94 |
| 300 | 10²⁰ | 1.418 | 0.4543 | 3.639×10⁻⁵ | 8.230×10⁻⁶ | 3.217×10⁻⁵ | 0.5654 | 0.88 |
| 600 | 10¹⁷ | 1.218 | 0.3389 | 4.244×10⁻⁵ | 6.318×10⁻⁶ | 1.531×10⁻⁵ | 0.3699 | 0.90 |
| 600 | 10¹⁹ | 1.212 | 0.3333 | 4.216×10⁻⁵ | 5.843×10⁻⁶ | 1.399×10⁻⁵ | 0.3601 | 0.89 |
| 600 | 10²⁰ | 1.155 | 0.2861 | 4.091×10⁻⁵ | 2.572×10⁻⁶ | 3.788×10⁻⁶ | 0.2768 | 0.84 |
| 900 | 10¹⁷ | 0.9168 | 0.2157 | 4.484×10⁻⁵ | 3.012×10⁻⁶ | 1.886×10⁻⁶ | 0.1755 | 0.89 |
| 900 | 10¹⁹ | 0.9118 | 0.2132 | 4.485×10⁻⁵ | 2.911×10⁻⁶ | 1.520×10⁻⁶ | 0.1714 | 0.89 |
| 900 | 10²⁰ | 0.8665 | 0.1926 | 4.521×10⁻⁵ | 2.208×10⁻⁶ | −1.267×10⁻⁶ | 0.1380 | 0.83 |

For electrons, axes 1, 2 and 3 lie along (−0.98, 0.21, 0.01), [0 1 0] and [0 −1 2].

| T (K) | Per cm³ | S₁ | S₂ | S₃ | A₂₃ | A₁₃ | A₁₂ | r₁ | r₂ | r₃ |
| --- | --- | --- | --- | --- | --- | --- | --- | --- | --- | --- |
| 300 | 10¹⁷ | 2.083 | 1.939 | 0.9532 | 1.890 | 2.022 | 4.050 | 1.02 | 1.02 | 1.00 |
| 300 | 10¹⁹ | 2.058 | 1.916 | 0.8844 | 1.741 | 1.858 | 3.955 | 1.03 | 1.02 | 1.00 |
| 300 | 10²⁰ | 1.897 | 1.723 | 0.4181 | 0.7683 | 0.8381 | 3.281 | 1.07 | 1.06 | 1.00 |
| 600 | 10¹⁷ | 1.892 | 1.734 | 0.5658 | 1.087 | 1.167 | 3.357 | 1.11 | 1.09 | 1.02 |
| 600 | 10¹⁹ | 1.875 | 1.716 | 0.5323 | 1.017 | 1.094 | 3.296 | 1.11 | 1.10 | 1.02 |
| 600 | 10²⁰ | 1.732 | 1.562 | 0.3086 | 0.5654 | 0.6158 | 2.807 | 1.17 | 1.15 | 1.04 |
| 900 | 10¹⁷ | 1.601 | 1.442 | 0.3441 | 0.6462 | 0.6971 | 2.600 | 1.30 | 1.27 | 1.13 |
| 900 | 10¹⁹ | 1.584 | 1.426 | 0.3282 | 0.6144 | 0.6633 | 2.554 | 1.31 | 1.28 | 1.13 |
| 900 | 10²⁰ | 1.437 | 1.279 | 0.2174 | 0.3955 | 0.4296 | 2.169 | 1.43 | 1.37 | 1.18 |

### Limits

A mass's error bar is its largest change when a tenth of the k-points is left out of the fit. That covers the sampling alone, and not the functional or the model. Along [0 −1 2] the holes' mass is over 3, so their motion that way would be by hopping, and band transport's values along it aren't to be believed. No Boltzmann mobility is given. It would need the static permittivity and the elastic constants of this cell from DFT. Whether the crystal can be doped is a question for its defects.

